# Simulated properties of Ga2Ir3Pb3O12, polymorph S77

The nominal charges in Ga2Ir3Pb3O12 are Ga +3, Ir +4, Pb +2 and O -2. A structure search gave the polymorphs and their orderings their names. “The learned potential” is the interatomic potential of that search. These logs supplement a report on the compound, whose other calculations supply the inputs that aren't derived here.

S77, an ordered state, as relaxed in r²SCAN+rVV10 with no U, in fractional coordinates:
P1; a 3.200, b 12.553, c 13.319, α 73.3, β 83.1, γ 82.7
Ga 0.189 0.984 0.899
Ga 0.681 0.795 0.105
Ga 0.928 0.503 0.904
Ga 0.770 0.396 0.328
Ir 0.920 0.306 0.113
Ir 0.788 0.025 0.661
Ir 0.039 0.896 0.291
Ir 0.561 0.071 0.071
Ir 0.524 0.539 0.682
Ir 0.299 0.557 0.107
Pb 0.835 0.771 0.821
Pb 0.441 0.846 0.533
Pb 0.358 0.145 0.401
Pb 0.546 0.268 0.857
Pb 0.184 0.336 0.560
Pb 0.623 0.632 0.383
O 0.259 0.121 0.624
O 0.261 0.831 0.911
O 0.836 0.587 0.004
O 0.467 0.211 0.114
O 0.860 0.276 0.267
O 0.872 0.996 0.521
O 0.323 0.921 0.696
O 0.705 0.040 0.813
O 0.376 0.404 0.104
O 0.039 0.022 0.164
O 0.479 0.954 0.351
O 0.765 0.272 0.461
O 0.990 0.640 0.650
O 0.975 0.348 0.950
O 0.094 0.111 0.967
O 0.214 0.716 0.119
O 0.600 0.828 0.236
O 0.606 0.507 0.550
O 0.049 0.438 0.736
O 0.436 0.556 0.836
O 0.657 0.938 0.014
O 0.764 0.529 0.205
O 0.219 0.448 0.377
O 0.041 0.765 0.415
Ga has 4 to 6 O at 1.84–2.18 Å; Ir has 6 O at 1.90–2.10 Å; Pb has 4 to 8 O at 2.23–2.89 Å (uncounted ones from 2.80).
By those neighbours, the Ga polyhedra share corners and edges with one another and form chains; the Ir polyhedra share corners and edges with one another and form chains; the Pb polyhedra share corners, edges and faces with one another and form chains and sheets. All the bonds between cations and anions together form a three-dimensional network.

A calculation below may use another cell or other axes, or relax the structure again.

## Charges and bonding of Ga2Ir3Pb3O12 in polymorph S77

It is one ordered structure, in space group P1.

Bader's analysis divides space at the surfaces across which the electron density has no gradient, so that each nucleus has a basin. The basins were found in the density of all electrons, rebuilt from the projector-augmented waves, with the weights of Yu and Trinkle in critic2. The smooth valence density was then added up in them, since a grid can't resolve the cusps at the nuclei.

The cell has 40 atoms, and these vectors in Å, which fix the axes x, y and z and all fractional coordinates: a₁ = (3.2002, 0.0017, -0.0004); a₂ = (1.5840, 12.4530, 0.0154); a₃ = (1.5958, 3.6284, 12.7150). The density is that of r²SCAN+rVV10 in VASP at 600 eV, on an 11×3×3 mesh of k-points, and is tabulated on a grid of 54×216×240 points. No Hubbard U is added. The spins were started as in the relaxation, but didn't keep to that. In μB, within spheres, the atoms that began with a moment ended with these: Ir +0.07, +0.35, +0.55, -0.01. No other start was run here, so this need not be the lowest state.

```
       N       E                     dE             d eps       ncg     rms          rms(c)
DAV:   1     0.106980457270E+05    0.10698E+05   -0.18754E+05 57632   0.300E+03
DAV:   2     0.223095459924E+04   -0.84671E+04   -0.79685E+04 57944   0.124E+03
DAV:   3    -0.458026010750E+03   -0.26890E+04   -0.25397E+04 59900   0.679E+02
DAV:   4    -0.103065947959E+04   -0.57263E+03   -0.54188E+03 83668   0.357E+02
DAV:   5    -0.108868596769E+04   -0.58026E+02   -0.53526E+02 86352   0.115E+02
DAV:   6    -0.109475671964E+04   -0.60708E+01   -0.55441E+01 88920   0.304E+01    0.143E+02
DAV:   7    -0.885004786209E+03    0.20975E+03   -0.12363E+02 77848   0.463E+01    0.107E+02
DAV:   8    -0.882861409269E+03    0.21434E+01   -0.88313E+01 89536   0.331E+01    0.787E+01
DAV:   9    -0.883381644631E+03   -0.52024E+00   -0.34256E+01 82000   0.164E+01    0.558E+01
DAV:  10    -0.882754366073E+03    0.62728E+00   -0.10665E+01 80440   0.120E+01    0.242E+01
DAV:  11    -0.882133174451E+03    0.62119E+00   -0.14775E+01 83408   0.903E+00    0.128E+01
DAV:  12    -0.881702971454E+03    0.43020E+00   -0.30394E+00 85680   0.578E+00    0.823E+00
DAV:  13    -0.881659008756E+03    0.43963E-01   -0.19543E+00 84352   0.325E+00    0.655E+00
DAV:  14    -0.881638559181E+03    0.20450E-01   -0.36444E-01 77816   0.192E+00    0.413E+00
DAV:  15    -0.881658276073E+03   -0.19717E-01   -0.19473E-01 83904   0.119E+00    0.257E+00
DAV:  16    -0.881676654628E+03   -0.18379E-01   -0.67700E-02 80968   0.780E-01    0.193E+00
DAV:  17    -0.881688812522E+03   -0.12158E-01   -0.48832E-02 80640   0.589E-01    0.143E+00
DAV:  18    -0.881695244005E+03   -0.64315E-02   -0.30762E-02 81160   0.531E-01    0.996E-01
DAV:  19    -0.881696905471E+03   -0.16615E-02   -0.15976E-02 83608   0.317E-01    0.853E-01
DAV:  20    -0.881699338129E+03   -0.24327E-02   -0.78789E-03 74616   0.241E-01    0.802E-01
DAV:  21    -0.881701176049E+03   -0.18379E-02   -0.48162E-03 76176   0.130E-01    0.786E-01
DAV:  22    -0.881693311284E+03    0.78648E-02   -0.38108E-02 61336   0.323E-01    0.946E-01
DAV:  23    -0.881697719853E+03   -0.44086E-02   -0.10139E-02 64776   0.180E-01    0.100E+00
DAV:  24    -0.881697502048E+03    0.21780E-03   -0.26938E-03 68440   0.201E-01    0.798E-01
DAV:  25    -0.881686672669E+03    0.10829E-01   -0.11607E-01 64288   0.430E-01    0.741E-01
DAV:  26    -0.881692014552E+03   -0.53419E-02   -0.10014E-02 63440   0.216E-01    0.760E-01
DAV:  27    -0.881691844997E+03    0.16955E-03   -0.45327E-04 65992   0.657E-02    0.697E-01
DAV:  28    -0.881691950294E+03   -0.10530E-03   -0.48456E-05 44448   0.243E-02    0.706E-01
DAV:  29    -0.881691823171E+03    0.12712E-03   -0.63601E-05 41112   0.253E-02    0.767E-01
DAV:  30    -0.881691909255E+03   -0.86084E-04   -0.19123E-02 66384   0.231E-01    0.417E-01
DAV:  31    -0.881692171963E+03   -0.26271E-03   -0.86733E-04 62048   0.826E-02    0.370E-01
DAV:  32    -0.881692376264E+03   -0.20430E-03   -0.10319E-03 68248   0.627E-02    0.361E-01
DAV:  33    -0.881692375437E+03    0.82704E-06   -0.69634E-05 52976   0.267E-02
   1 F= -.88169238E+03 E0= -.88167043E+03  d E =-.438988E-01  mag=     2.7331
```

This is critic2's table, with the atoms in order of atomic number. Volumes are in bohr³, each of 0.14818 Å³. The last column has the valence electrons in each basin, and the columns cp, ncp and mult, which label the sites, aren't used. Nor are Pop and Lap, the sums of the whole density and its Laplacian, which the cusps spoil.

```
* Integrated atomic properties
# Integrable properties 1 to 4
# Id   cp   ncp   Name  Z   mult     Volume            Pop             Lap          electrons
  1    1    1      O    8   --   8.08353442E+01  8.97343303E+00  1.17515890E+00  6.93762795E+00
  2    2    2      O    8   --   8.39552737E+01  9.20948530E+00  5.11609156E-01  7.21574967E+00
  3    3    3      O    8   --   7.73785497E+01  9.14642592E+00 -1.88679028E+00  7.10917451E+00
  4    4    4      O    8   --   7.01456238E+01  8.90383088E+00 -5.10704404E-01  6.92045874E+00
  5    5    5      O    8   --   8.39003454E+01  9.10430931E+00 -1.10076240E+00  7.12322633E+00
  6    6    6      O    8   --   7.64045452E+01  9.11432084E+00 -1.34947419E+00  7.09156042E+00
  7    7    7      O    8   --   7.10477215E+01  9.04606873E+00 -8.92807985E-01  7.04351907E+00
  8    8    8      O    8   --   8.81102494E+01  9.21213809E+00 -2.05481926E+00  7.20583462E+00
  9    9    9      O    8   --   6.39086451E+01  8.93251756E+00 -8.02703979E+00  6.92858857E+00
  10   10   10     O    8   --   7.14446722E+01  8.90841163E+00 -4.32551182E-01  6.90264042E+00
  11   11   11     O    8   --   7.70558579E+01  9.02594436E+00 -6.06958725E-01  7.00484135E+00
  12   12   12     O    8   --   7.74685476E+01  9.21849366E+00 -1.38482875E+00  7.23523188E+00
  13   13   13     O    8   --   8.57416663E+01  8.92951100E+00  3.45567781E-01  6.93420813E+00
  14   14   14     O    8   --   7.58022177E+01  9.18208187E+00  9.09974581E-01  7.17429350E+00
  15   15   15     O    8   --   7.00151742E+01  9.20997025E+00 -3.61444965E-01  7.11337460E+00
  16   16   16     O    8   --   8.29162413E+01  9.15196013E+00  2.45343873E+00  7.17941007E+00
  17   17   17     O    8   --   7.13748310E+01  9.08865238E+00 -2.20677156E+00  7.10415246E+00
  18   18   18     O    8   --   8.48861753E+01  9.00903813E+00 -1.20685820E+00  7.01691769E+00
  19   19   19     O    8   --   7.59367389E+01  9.03636533E+00  1.42810421E+00  7.06217989E+00
  20   20   20     O    8   --   8.00615937E+01  9.21182476E+00  2.27454365E+00  7.22943819E+00
  21   21   21     O    8   --   7.35231749E+01  9.16613512E+00 -9.24610322E-01  7.19452049E+00
  22   22   22     O    8   --   7.38888614E+01  9.04549341E+00  1.65968546E-01  7.05265293E+00
  23   23   23     O    8   --   8.30918679E+01  9.27356271E+00 -3.71418239E-01  7.27665472E+00
  24   24   24     O    8   --   7.93412631E+01  9.11410581E+00 -5.32362194E-02  7.10498703E+00
  25   25   25     Ga   31  --   5.13984822E+01  2.82175964E+01  2.65004104E-01  1.10542507E+01
  26   26   26     Ga   31  --   5.87603598E+01  2.98849113E+01  2.62787536E+00  1.10773421E+01
  27   27   27     Ga   31  --   5.47371114E+01  2.99756749E+01 -1.21275016E+00  1.11104115E+01
  28   28   28     Ga   31  --   5.34801321E+01  2.77777178E+01  1.46666210E-01  1.11000521E+01
  29   29   29     Ir   77  --   8.40598605E+01  7.59359369E+01  2.48685776E+00  1.52615118E+01
  30   30   30     Ir   77  --   8.55851243E+01  7.11136223E+01  2.87943041E+00  1.52627162E+01
  31   31   31     Ir   77  --   8.57518162E+01  7.35174676E+01 -6.36604193E-02  1.52676218E+01
  32   32   32     Ir   77  --   8.57003293E+01  7.25706460E+01  5.23592247E-01  1.53994155E+01
  33   33   33     Ir   77  --   8.64723715E+01  7.14999509E+01 -2.81654758E-01  1.52252858E+01
  34   34   34     Ir   77  --   8.69567156E+01  7.56444566E+01  4.68857906E+00  1.53402322E+01
  35   35   35     Pb   82  --   1.38206989E+02  8.09676430E+01 -4.26024256E-01  1.46586417E+01
  36   36   36     Pb   82  --   1.31468617E+02  8.13105407E+01 -9.67102301E-02  1.46041014E+01
  37   37   37     Pb   82  --   1.32868911E+02  7.57939424E+01 -1.98700418E-01  1.45701854E+01
  38   38   38     Pb   82  --   1.46663922E+02  7.54363421E+01  1.44465688E+00  1.46340480E+01
  39   39   39     Pb   82  --   1.40304717E+02  7.72167435E+01  6.80495537E-01  1.46445017E+01
  40   40   40     Pb   82  --   1.37494987E+02  7.65599755E+01  6.43053595E-01  1.46284383E+01
------------------------------------------------------------------------------------------------
  Sum                            3.41814563E+03  1.24163725E+03 -1.87984073E-11  3.94000000E+02
```

critic2 took 9.2 s, reading the grids included, with 16 threads (AMD EPYC).

The basins hold 394.000 of the cell's 394 valence electrons, and fill 506.52 of its 506.52 Å³. An atom's charge is the valence count that the calculation gives it, less the electrons N in its basin. Its radius is that of a sphere of the basin's volume.

The moments are sums of VASP's spin density in soft-edged spheres round the atoms, as large as can be without overlapping (radii O 0.84 Å, Ir 0.86 Å). They miss the spin between the spheres, so they can lie below VASP's projected moments.

| Site | Atoms | Fractional position | Valence | N | Charge (e) | Volume (Å³) | Radius (Å) | Moment in a sphere (μB) |
| --- | --- | --- | --- | --- | --- | --- | --- | --- |
| Ga1 | 1 | 0.189 0.984 0.899 | 13 | 11.054 | +1.946 | 7.62 | 1.22 | 0.00 |
| Ga2 | 1 | 0.681 0.795 0.105 | 13 | 11.077 | +1.923 | 8.71 | 1.28 | 0.00 |
| Ga3 | 1 | 0.928 0.503 0.904 | 13 | 11.110 | +1.890 | 8.11 | 1.25 | 0.00 |
| Ga4 | 1 | 0.770 0.396 0.328 | 13 | 11.100 | +1.900 | 7.92 | 1.24 | 0.00 |
| Ir1 | 1 | 0.920 0.306 0.113 | 17 | 15.261 | +1.739 | 12.46 | 1.44 | -0.02 |
| Ir2 | 1 | 0.788 0.025 0.661 | 17 | 15.263 | +1.737 | 12.68 | 1.45 | +0.07 |
| Ir3 | 1 | 0.039 0.896 0.291 | 17 | 15.268 | +1.732 | 12.71 | 1.45 | +0.35 |
| Ir4 | 1 | 0.561 0.071 0.071 | 17 | 15.399 | +1.601 | 12.70 | 1.45 | +0.12 |
| Ir5 | 1 | 0.524 0.539 0.682 | 17 | 15.225 | +1.775 | 12.81 | 1.45 | +0.55 |
| Ir6 | 1 | 0.299 0.557 0.107 | 17 | 15.340 | +1.660 | 12.89 | 1.45 | -0.01 |
| Pb1 | 1 | 0.835 0.771 0.821 | 16 | 14.659 | +1.341 | 20.48 | 1.70 | 0.00 |
| Pb2 | 1 | 0.441 0.846 0.533 | 16 | 14.604 | +1.396 | 19.48 | 1.67 | 0.00 |
| Pb3 | 1 | 0.358 0.145 0.401 | 16 | 14.570 | +1.430 | 19.69 | 1.68 | 0.00 |
| Pb4 | 1 | 0.546 0.268 0.857 | 16 | 14.634 | +1.366 | 21.73 | 1.73 | 0.00 |
| Pb5 | 1 | 0.184 0.336 0.560 | 16 | 14.645 | +1.355 | 20.79 | 1.71 | +0.01 |
| Pb6 | 1 | 0.623 0.632 0.383 | 16 | 14.628 | +1.372 | 20.37 | 1.69 | +0.01 |
| O1 | 1 | 0.259 0.121 0.624 | 6 | 6.938 | -0.938 | 11.98 | 1.42 | +0.05 |
| O2 | 1 | 0.261 0.831 0.911 | 6 | 7.216 | -1.216 | 12.44 | 1.44 | +0.01 |
| O3 | 1 | 0.836 0.587 0.004 | 6 | 7.109 | -1.109 | 11.47 | 1.40 | 0.00 |
| O4 | 1 | 0.467 0.211 0.114 | 6 | 6.920 | -0.920 | 10.39 | 1.35 | -0.01 |
| O5 | 1 | 0.860 0.276 0.267 | 6 | 7.123 | -1.123 | 12.43 | 1.44 | 0.00 |
| O6 | 1 | 0.872 0.996 0.521 | 6 | 7.092 | -1.092 | 11.32 | 1.39 | 0.00 |
| O7 | 1 | 0.323 0.921 0.696 | 6 | 7.043 | -1.043 | 10.53 | 1.36 | +0.01 |
| O8 | 1 | 0.705 0.040 0.813 | 6 | 7.206 | -1.206 | 13.06 | 1.46 | +0.01 |
| O9 | 1 | 0.376 0.404 0.104 | 6 | 6.929 | -0.929 | 9.47 | 1.31 | -0.01 |
| O10 | 1 | 0.039 0.022 0.164 | 6 | 6.903 | -0.903 | 10.59 | 1.36 | +0.18 |
| O11 | 1 | 0.479 0.954 0.351 | 6 | 7.005 | -1.005 | 11.42 | 1.40 | +0.06 |
| O12 | 1 | 0.765 0.272 0.461 | 6 | 7.235 | -1.235 | 11.48 | 1.40 | +0.01 |
| O13 | 1 | 0.990 0.640 0.650 | 6 | 6.934 | -0.934 | 12.71 | 1.45 | +0.21 |
| O14 | 1 | 0.975 0.348 0.950 | 6 | 7.174 | -1.174 | 11.23 | 1.39 | +0.01 |
| O15 | 1 | 0.094 0.111 0.967 | 6 | 7.113 | -1.113 | 10.38 | 1.35 | 0.00 |
| O16 | 1 | 0.214 0.716 0.119 | 6 | 7.179 | -1.179 | 12.29 | 1.43 | 0.00 |
| O17 | 1 | 0.600 0.828 0.236 | 6 | 7.104 | -1.104 | 10.58 | 1.36 | +0.05 |
| O18 | 1 | 0.606 0.507 0.550 | 6 | 7.017 | -1.017 | 12.58 | 1.44 | +0.20 |
| O19 | 1 | 0.049 0.438 0.736 | 6 | 7.062 | -1.062 | 11.25 | 1.39 | +0.11 |
| O20 | 1 | 0.436 0.556 0.836 | 6 | 7.229 | -1.229 | 11.86 | 1.41 | +0.01 |
| O21 | 1 | 0.657 0.938 0.014 | 6 | 7.194 | -1.194 | 10.89 | 1.38 | 0.00 |
| O22 | 1 | 0.764 0.529 0.205 | 6 | 7.053 | -1.053 | 10.95 | 1.38 | +0.01 |
| O23 | 1 | 0.219 0.448 0.377 | 6 | 7.277 | -1.277 | 12.31 | 1.43 | +0.01 |
| O24 | 1 | 0.041 0.765 0.415 | 6 | 7.105 | -1.105 | 11.76 | 1.41 | +0.06 |

For an error bar the charges were found again in r²SCAN with lighter settings: 500 eV, a 7×2×2 mesh, a grid of 48×180×192 points and no rVV10.

```
* Integrated atomic properties
# Integrable properties 1 to 4
# Id   cp   ncp   Name  Z   mult     Volume            Pop             Lap          electrons
  1    1    1      O    8   --   8.08427157E+01  8.93467423E+00  6.78521108E+00  6.94057057E+00
  2    2    2      O    8   --   8.37141712E+01  9.17682492E+00 -3.71365147E+00  7.21403515E+00
  3    3    3      O    8   --   7.70959234E+01  9.09291252E+00 -2.27224328E+00  7.10838115E+00
  4    4    4      O    8   --   7.02543542E+01  8.94300666E+00 -2.01501826E+00  6.92346178E+00
  5    5    5      O    8   --   8.34874695E+01  9.11529946E+00  1.95696325E+00  7.11957257E+00
  6    6    6      O    8   --   7.63829492E+01  9.10135386E+00 -3.62696490E+00  7.09183451E+00
  7    7    7      O    8   --   7.10072803E+01  9.00920539E+00 -1.43564610E+00  7.04660443E+00
  8    8    8      O    8   --   8.77129453E+01  9.31923866E+00  3.36468370E+00  7.20242465E+00
  9    9    9      O    8   --   6.41224472E+01  8.96201206E+00  3.31939262E+00  6.93200977E+00
  10   10   10     O    8   --   7.13484808E+01  8.90627147E+00  3.62350915E-01  6.90245804E+00
  11   11   11     O    8   --   7.68860078E+01  8.99444302E+00 -8.73389228E+00  7.00611699E+00
  12   12   12     O    8   --   7.74796119E+01  9.21460225E+00  2.18412090E-01  7.23501453E+00
  13   13   13     O    8   --   8.55592707E+01  8.93295451E+00 -6.13220024E-01  6.92652892E+00
  14   14   14     O    8   --   7.55179362E+01  9.13688057E+00  1.33766012E+00  7.17144906E+00
  15   15   15     O    8   --   7.01262817E+01  9.09399652E+00 -5.99429624E-01  7.11630247E+00
  16   16   16     O    8   --   8.29837950E+01  9.22141850E+00 -2.96978328E+00  7.17742291E+00
  17   17   17     O    8   --   7.10899789E+01  9.14613021E+00  1.62242724E+00  7.10286410E+00
  18   18   18     O    8   --   8.46769678E+01  9.01551556E+00 -3.15144003E+01  7.02723352E+00
  19   19   19     O    8   --   7.56897696E+01  9.05025062E+00 -9.23149181E-01  7.05350638E+00
  20   20   20     O    8   --   8.00472889E+01  9.23199103E+00  3.96784346E+01  7.22835780E+00
  21   21   21     O    8   --   7.34294772E+01  9.16324857E+00 -1.88569653E+00  7.19351577E+00
  22   22   22     O    8   --   7.35952564E+01  9.02353373E+00  1.56873617E+00  7.05098736E+00
  23   23   23     O    8   --   8.32504466E+01  9.22881937E+00 -9.03341535E-01  7.27669335E+00
  24   24   24     O    8   --   7.93283740E+01  9.09447777E+00 -1.23089297E+00  7.10371773E+00
  25   25   25     Ga   31  --   5.17267783E+01  3.06986209E+01  3.87160016E+00  1.10588308E+01
  26   26   26     Ga   31  --   5.88990091E+01  3.04159527E+01 -5.23172254E-01  1.10813193E+01
  27   27   27     Ga   31  --   5.48443592E+01  2.75591066E+01  2.67345288E+00  1.11154084E+01
  28   28   28     Ga   31  --   5.34854274E+01  3.04989459E+01  6.28572355E-01  1.11026484E+01
  29   29   29     Ir   77  --   8.41077800E+01  7.49251063E+01 -2.46613465E+00  1.52609941E+01
  30   30   30     Ir   77  --   8.57436851E+01  7.32792954E+01  5.85070430E-01  1.52636571E+01
  31   31   31     Ir   77  --   8.59855756E+01  7.94157570E+01  1.45560538E+00  1.52673248E+01
  32   32   32     Ir   77  --   8.57865070E+01  7.36377194E+01  2.04904540E+00  1.53967781E+01
  33   33   33     Ir   77  --   8.70046250E+01  1.00874484E+02 -6.88935025E+00  1.52437184E+01
  34   34   34     Ir   77  --   8.72727615E+01  7.10651941E+01  2.24058420E-01  1.53396141E+01
  35   35   35     Pb   82  --   1.38404291E+02  8.24245577E+01  4.07901777E-01  1.46562837E+01
  36   36   36     Pb   82  --   1.31552594E+02  7.51433516E+01 -4.00808427E-01  1.46015296E+01
  37   37   37     Pb   82  --   1.33138363E+02  8.83627483E+01  3.44087420E+00  1.45687900E+01
  38   38   38     Pb   82  --   1.46705614E+02  7.58685152E+01 -1.22678727E+00  1.46304335E+01
  39   39   39     Pb   82  --   1.40241440E+02  7.49925328E+01 -4.54200099E-01  1.46358544E+01
  40   40   40     Pb   82  --   1.37617617E+02  7.63342672E+01 -1.15267019E+00  1.46257502E+01
------------------------------------------------------------------------------------------------
  Sum                            3.41814563E+03  1.28360522E+03 -3.28821415E-11  3.93999998E+02
```

critic2 took 4.9 s, reading the grids included, with 16 threads (AMD EPYC).

The error bar is the size of the change in each element's mean. It covers the settings, but neither the functional nor the choice of how to divide space.

| Element | First run (e) | Lighter settings (e) | ± |
| --- | --- | --- | --- |
| Ga | +1.914 | +1.910 | 0.004 |
| Ir | +1.707 | +1.705 | 0.003 |
| Pb | +1.377 | +1.380 | 0.004 |
| O | -1.090 | -1.090 | 0.000 |

Hirshfeld's rule divides space otherwise. It shares the density at each point among the atoms in proportion to their free, neutral densities, and usually gives smaller charges. Here it was applied to the smooth valence density of the first run.

```
* Integrated atomic properties
# Integrable properties 1 to 4
# Id   cp   ncp   Name  Z   mult     Volume            Pop             Lap          electrons
  1    1    1      O    8   --   5.53161082E+01  8.27533475E+00 -1.98650511E+00  6.23317784E+00
  2    2    2      O    8   --   5.41855592E+01  8.35457857E+00 -2.22813318E+00  6.35355690E+00
  3    3    3      O    8   --   5.08690654E+01  8.29952590E+00 -2.20603696E+00  6.25579679E+00
  4    4    4      O    8   --   4.91586926E+01  8.16736972E+00 -2.00891243E+00  6.17559092E+00
  5    5    5      O    8   --   5.41480316E+01  8.28828732E+00 -2.13355526E+00  6.30042674E+00
  6    6    6      O    8   --   5.19024122E+01  8.32780675E+00 -2.23366415E+00  6.29927491E+00
  7    7    7      O    8   --   4.91633744E+01  8.26906425E+00 -2.21377596E+00  6.26063751E+00
  8    8    8      O    8   --   5.49852588E+01  8.32687877E+00 -2.25517233E+00  6.31475464E+00
  9    9    9      O    8   --   4.52658064E+01  8.17508181E+00 -2.07085213E+00  6.16203639E+00
  10   10   10     O    8   --   4.99210192E+01  8.18169659E+00 -2.00364739E+00  6.16762260E+00
  11   11   11     O    8   --   5.24560635E+01  8.27841539E+00 -2.10270470E+00  6.25085479E+00
  12   12   12     O    8   --   5.11488267E+01  8.34111186E+00 -2.39725825E+00  6.35201522E+00
  13   13   13     O    8   --   5.91521204E+01  8.25953170E+00 -1.89553200E+00  6.25901131E+00
  14   14   14     O    8   --   4.98936032E+01  8.31190585E+00 -2.26920596E+00  6.29676635E+00
  15   15   15     O    8   --   4.76426134E+01  8.35961857E+00 -2.32215241E+00  6.25695240E+00
  16   16   16     O    8   --   5.23688576E+01  8.25619185E+00 -2.16417479E+00  6.27512551E+00
  17   17   17     O    8   --   4.77627682E+01  8.24150447E+00 -2.22552795E+00  6.24934503E+00
  18   18   18     O    8   --   5.63640696E+01  8.27999820E+00 -2.07129387E+00  6.28143090E+00
  19   19   19     O    8   --   5.20056708E+01  8.26502180E+00 -2.17466370E+00  6.28591453E+00
  20   20   20     O    8   --   5.08791673E+01  8.28381156E+00 -2.25862552E+00  6.29354588E+00
  21   21   21     O    8   --   4.76263322E+01  8.25287125E+00 -2.30606591E+00  6.27368198E+00
  22   22   22     O    8   --   5.02727769E+01  8.24548915E+00 -2.13936771E+00  6.24600142E+00
  23   23   23     O    8   --   5.26325988E+01  8.34987784E+00 -2.32426857E+00  6.34657058E+00
  24   24   24     O    8   --   5.30793683E+01  8.32052836E+00 -2.23769835E+00  6.30546724E+00
  25   25   25     Ga   31  --   9.88380207E+01  2.97375777E+01  3.84706778E+00  1.25820842E+01
  26   26   26     Ga   31  --   1.08993387E+02  3.13157138E+01  3.47522770E+00  1.25185797E+01
  27   27   27     Ga   31  --   9.99630173E+01  3.14339770E+01  3.44749511E+00  1.25776628E+01
  28   28   28     Ga   31  --   9.88645964E+01  2.92802573E+01  3.54551092E+00  1.26109020E+01
  29   29   29     Ir   77  --   1.20107014E+02  7.73221599E+01  3.62591793E+00  1.66649074E+01
  30   30   30     Ir   77  --   1.21797462E+02  7.25114882E+01  3.46898223E+00  1.66769759E+01
  31   31   31     Ir   77  --   1.20721920E+02  7.49085282E+01  3.50971137E+00  1.66752324E+01
  32   32   32     Ir   77  --   1.17760215E+02  7.38671119E+01  3.41207151E+00  1.67111676E+01
  33   33   33     Ir   77  --   1.24642105E+02  7.29175909E+01  3.50808774E+00  1.66595520E+01
  34   34   34     Ir   77  --   1.21422074E+02  7.69824001E+01  3.43684092E+00  1.66940932E+01
  35   35   35     Pb   82  --   1.73353129E+02  8.18442413E+01  2.72857487E+00  1.55418356E+01
  36   36   36     Pb   82  --   1.67619618E+02  8.22443208E+01  2.94857411E+00  1.55419927E+01
  37   37   37     Pb   82  --   1.73072122E+02  7.67139322E+01  2.97404606E+00  1.54942380E+01
  38   38   38     Pb   82  --   1.81151620E+02  7.62766882E+01  2.65536316E+00  1.54785704E+01
  39   39   39     Pb   82  --   1.75678682E+02  7.81416010E+01  2.87539589E+00  1.55750556E+01
  40   40   40     Pb   82  --   1.75960478E+02  7.74281574E+01  2.76992727E+00  1.55015917E+01
------------------------------------------------------------------------------------------------
  Sum                            3.41814563E+03  1.24163725E+03 -2.43058462E-10  3.94000000E+02
```

critic2 took 19.4 s, reading the grids included, with 16 threads (AMD EPYC).

| Element | Valence | Mean N | Hirshfeld charge (e) | Bader charge (e) |
| --- | --- | --- | --- | --- |
| Ga | 13 | 12.572 | +0.428 | +1.914 |
| Ir | 17 | 16.680 | +0.320 | +1.707 |
| Pb | 16 | 15.522 | +0.478 | +1.377 |
| O | 6 | 6.271 | -0.271 | -1.090 |

The nominal charges are oxidation states that were assumed with the composition, and not calculated, so they need not be this structure's. Against them the mean Bader charges are Ga +1.91 for +3 (64%), Ir +1.71 for +4 (43%), Pb +1.38 for +2 (69%) and O -1.09 for -2 (55%).

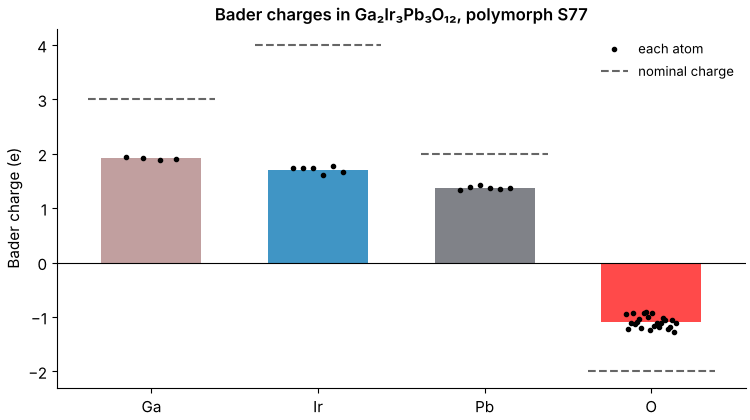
The Bader charge of each atom (dots) and each element's mean (bars), with the assumed nominal charges (dashed).

Neighbours are pairs with no third atom in the sphere that they span, and within 1.2 times either atom's nearest distance, with each distance scaled by the two covalent radii. A contact with under a fifth of the density of the densest one between the same elements is left out, as is one whose line dips twice. Along each pair's straight line the density of all electrons was interpolated, and its least value found. That lies close to the bond critical point of an unbent bond. It is low where closed shells touch, and higher where electrons are shared. Its place divides the distance into two radii.

| Pair | Distance (Å) | In the cell | Least density (e/Å³) | First radius (Å) | Second radius (Å) |
| --- | --- | --- | --- | --- | --- |
| Ir5–O18 | 1.902 | 1 | 1.124 | 1.01 | 0.89 |
| Ir6–O9 | 1.919 | 1 | 1.008 | 1.00 | 0.92 |
| Ir3–O10 | 1.956 | 1 | 0.934 | 1.02 | 0.94 |
| Ir1–O5 | 1.966 | 1 | 0.953 | 1.02 | 0.94 |
| Ir3–O24 | 1.974 | 1 | 0.929 | 1.03 | 0.95 |
| Ir2–O6 | 1.975 | 1 | 0.939 | 1.03 | 0.95 |
| Ir4–O4 | 1.976 | 1 | 0.883 | 1.03 | 0.95 |
| Ir2–O1 | 1.981 | 1 | 0.925 | 1.03 | 0.95 |
| Ir2–O1 | 1.982 | 1 | 0.924 | 1.03 | 0.95 |
| Ir1–O4 | 1.985 | 1 | 0.886 | 1.03 | 0.95 |
| Ir1–O4 | 1.989 | 1 | 0.878 | 1.03 | 0.95 |
| Ir1–O9 | 1.994 | 1 | 0.861 | 1.04 | 0.96 |
| Ir1–O9 | 1.996 | 1 | 0.856 | 1.04 | 0.96 |
| Ir5–O13 | 2.001 | 1 | 0.898 | 1.04 | 0.96 |
| Ir5–O13 | 2.002 | 1 | 0.894 | 1.04 | 0.96 |
| Ir4–O10 | 2.003 | 2 | 0.847 | 1.04 | 0.96 |
| Ir4–O21 | 2.004 | 1 | 0.846 | 1.04 | 0.96 |
| Ir3–O11 | 2.013 | 1 | 0.854 | 1.05 | 0.97 |
| Ir3–O11 | 2.014 | 1 | 0.853 | 1.05 | 0.97 |
| Ir2–O7 | 2.024 | 1 | 0.822 | 1.05 | 0.97 |
| Ir2–O7 | 2.025 | 1 | 0.822 | 1.05 | 0.97 |
| Ir6–O22 | 2.027 | 1 | 0.815 | 1.05 | 0.97 |
| Ir6–O16 | 2.027 | 1 | 0.760 | 1.05 | 0.97 |
| Ir6–O22 | 2.028 | 1 | 0.813 | 1.05 | 0.97 |
| Ir3–O17 | 2.033 | 2 | 0.787 | 1.06 | 0.98 |
| Ir5–O19 | 2.038 | 1 | 0.808 | 1.06 | 0.98 |
| Ir5–O19 | 2.044 | 1 | 0.795 | 1.06 | 0.98 |
| Ir2–O8 | 2.060 | 1 | 0.752 | 1.07 | 0.99 |
| Ir1–O14 | 2.062 | 1 | 0.728 | 1.07 | 0.99 |
| Ir6–O3 | 2.073 | 1 | 0.708 | 1.06 | 1.02 |
| Ir6–O3 | 2.074 | 1 | 0.705 | 1.06 | 1.02 |
| Ir4–O15 | 2.081 | 1 | 0.706 | 1.06 | 1.02 |
| Ir4–O15 | 2.084 | 1 | 0.699 | 1.06 | 1.02 |
| Ir5–O20 | 2.095 | 1 | 0.673 | 1.09 | 1.01 |
| Ga2–O21 | 1.844 | 1 | 0.839 | 0.89 | 0.96 |
| Ga3–O14 | 1.862 | 1 | 0.807 | 0.89 | 0.97 |
| Ga2–O16 | 1.863 | 1 | 0.797 | 0.89 | 0.97 |
| Ga2–O16 | 1.864 | 1 | 0.796 | 0.89 | 0.97 |
| Ga3–O20 | 1.866 | 1 | 0.791 | 0.90 | 0.97 |
| Ga3–O20 | 1.867 | 1 | 0.790 | 0.90 | 0.97 |
| Ga1–O2 | 1.871 | 1 | 0.782 | 0.90 | 0.97 |
| Ga2–O17 | 1.887 | 1 | 0.749 | 0.91 | 0.98 |
| Ga4–O5 | 1.891 | 1 | 0.750 | 0.91 | 0.98 |
| Ga3–O3 | 1.894 | 1 | 0.755 | 0.91 | 0.98 |
| Ga4–O23 | 1.907 | 1 | 0.719 | 0.92 | 0.99 |
| Ga4–O23 | 1.908 | 1 | 0.718 | 0.92 | 0.99 |
| Ga4–O22 | 1.969 | 1 | 0.624 | 0.95 | 1.02 |
| Ga1–O8 | 1.980 | 1 | 0.614 | 0.95 | 1.03 |
| Ga1–O8 | 1.981 | 1 | 0.615 | 0.95 | 1.03 |
| Ga4–O12 | 2.001 | 1 | 0.587 | 0.96 | 1.04 |
| Ga1–O15 | 2.025 | 1 | 0.557 | 0.97 | 1.05 |
| Ga1–O21 | 2.167 | 1 | 0.390 | 1.04 | 1.13 |
| Ga1–O21 | 2.178 | 1 | 0.381 | 1.02 | 1.15 |
| Pb1–O2 | 2.230 | 2 | 0.548 | 1.18 | 1.05 |
| Pb6–O18 | 2.324 | 1 | 0.437 | 1.23 | 1.09 |
| Pb5–O12 | 2.343 | 1 | 0.424 | 1.24 | 1.10 |
| Pb5–O12 | 2.344 | 1 | 0.423 | 1.24 | 1.10 |
| Pb4–O14 | 2.372 | 1 | 0.401 | 1.26 | 1.11 |
| Pb2–O11 | 2.410 | 1 | 0.371 | 1.28 | 1.13 |
| Pb6–O24 | 2.426 | 1 | 0.359 | 1.29 | 1.14 |
| Pb6–O24 | 2.428 | 1 | 0.358 | 1.29 | 1.14 |
| Pb2–O6 | 2.433 | 1 | 0.354 | 1.29 | 1.14 |
| Pb2–O6 | 2.435 | 1 | 0.353 | 1.29 | 1.14 |
| Pb4–O14 | 2.436 | 1 | 0.350 | 1.29 | 1.14 |
| Pb5–O23 | 2.437 | 1 | 0.348 | 1.27 | 1.17 |
| Pb3–O12 | 2.524 | 2 | 0.291 | 1.34 | 1.19 |
| Pb5–O1 | 2.569 | 1 | 0.254 | 1.36 | 1.21 |
| Pb2–O7 | 2.571 | 1 | 0.263 | 1.36 | 1.21 |
| Pb4–O15 | 2.583 | 1 | 0.248 | 1.37 | 1.21 |
| Pb3–O5 | 2.599 | 1 | 0.250 | 1.38 | 1.22 |
| Pb3–O5 | 2.601 | 1 | 0.248 | 1.38 | 1.22 |
| Pb2–O24 | 2.621 | 1 | 0.238 | 1.39 | 1.23 |
| Pb2–O24 | 2.625 | 1 | 0.236 | 1.39 | 1.23 |
| Pb3–O6 | 2.630 | 1 | 0.235 | 1.39 | 1.24 |
| Pb3–O6 | 2.631 | 1 | 0.235 | 1.39 | 1.24 |
| Pb5–O18 | 2.632 | 1 | 0.233 | 1.39 | 1.24 |
| Pb3–O11 | 2.638 | 1 | 0.227 | 1.40 | 1.24 |
| Pb5–O18 | 2.641 | 1 | 0.229 | 1.40 | 1.24 |
| Pb1–O7 | 2.664 | 1 | 0.204 | 1.41 | 1.25 |
| Pb1–O7 | 2.667 | 1 | 0.203 | 1.41 | 1.25 |
| Pb6–O17 | 2.675 | 1 | 0.215 | 1.42 | 1.26 |
| Pb4–O15 | 2.679 | 1 | 0.205 | 1.42 | 1.26 |
| Pb4–O19 | 2.734 | 1 | 0.182 | 1.45 | 1.28 |
| Ir4–Pb4 | 3.200 | 1 | 0.156 | 1.66 | 1.54 |
| Ir2–Pb1 | 3.280 | 1 | 0.133 | 1.71 | 1.57 |
| Pb2–Pb2 | 3.200 | 1 | 0.142 | 1.60 | 1.60 |
| Pb3–Pb3 | 3.200 | 1 | 0.136 | 1.60 | 1.60 |
| Pb4–Pb4 | 3.200 | 1 | 0.135 | 1.60 | 1.60 |
| Pb5–Pb5 | 3.200 | 1 | 0.146 | 1.60 | 1.60 |
| Pb6–Pb6 | 3.200 | 1 | 0.146 | 1.60 | 1.60 |
| Ga4–Pb6 | 3.208 | 1 | 0.098 | 1.51 | 1.70 |
| Ga3–Pb1 | 3.215 | 1 | 0.097 | 1.48 | 1.74 |

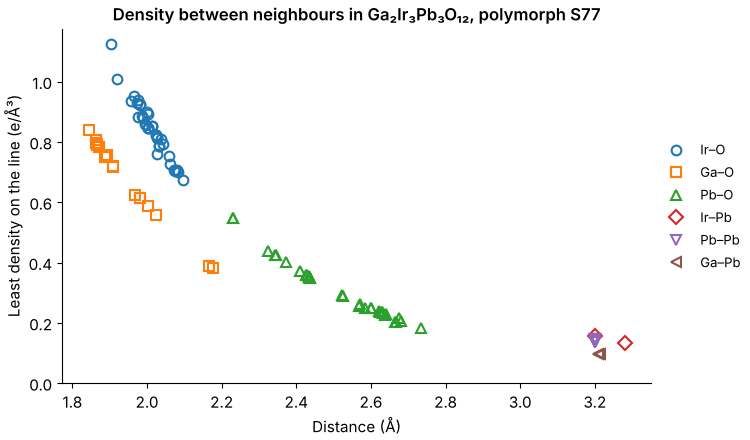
The least electron density on the straight line between each pair of neighbours, against their distance.

This is the density in e/Å³ along the densest contact of each pair of elements, against the share of the way from the first atom to the second.

| Share | Ir–O, 1.90 Å | Ga–O, 1.84 Å | Pb–O, 2.23 Å | Ir–Pb, 3.20 Å | Pb–Pb, 3.20 Å | Ga–Pb, 3.21 Å |
| --- | --- | --- | --- | --- | --- | --- |
| 0.15 | 107 | 53.2 | 47.5 | 13.8 | 15.7 | 8.77 |
| 0.20 | 30 | 25.4 | 19.4 | 5.65 | 5.7 | 2.09 |
| 0.25 | 13 | 10.7 | 9.79 | 2.36 | 2.09 | 0.673 |
| 0.30 | 6.89 | 4.47 | 4.72 | 1.07 | 0.873 | 0.302 |
| 0.35 | 3.77 | 2.08 | 2.31 | 0.547 | 0.429 | 0.173 |
| 0.40 | 2.18 | 1.18 | 1.23 | 0.315 | 0.245 | 0.12 |
| 0.45 | 1.44 | 0.879 | 0.751 | 0.207 | 0.168 | 0.0991 |
| 0.50 | 1.16 | 0.85 | 0.571 | 0.161 | 0.146 | 0.104 |
| 0.55 | 1.15 | 0.986 | 0.558 | 0.163 | 0.168 | 0.139 |
| 0.60 | 1.33 | 1.29 | 0.676 | 0.225 | 0.245 | 0.227 |
| 0.65 | 1.73 | 1.78 | 0.961 | 0.401 | 0.429 | 0.423 |
| 0.70 | 2.38 | 2.53 | 1.49 | 0.85 | 0.872 | 0.881 |
| 0.75 | 3.36 | 3.62 | 2.38 | 2.09 | 2.09 | 2.1 |
| 0.80 | 4.69 | 5.06 | 3.81 | 5.73 | 5.7 | 5.66 |
| 0.85 | 6.37 | 6.91 | 5.75 | 15.7 | 15.7 | 15.5 |

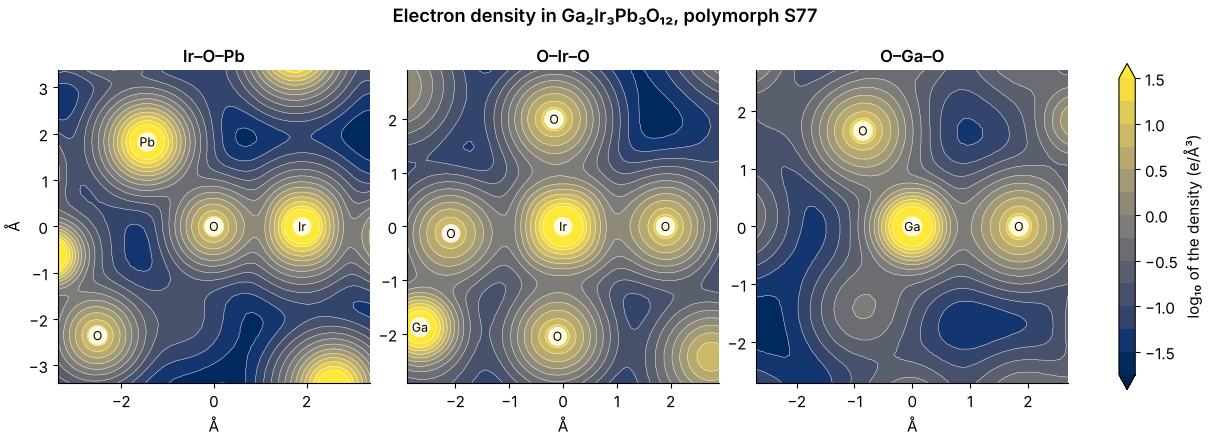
The density of all electrons in planes through Ir–O–Pb, O–Ir–O and O–Ga–O, with contours a quarter of a decade apart. Atoms within 0.35 Å of a plane are labelled.

The electron localisation function, ELF, is near 1 where electrons pair, 0.5 in a uniform gas, and near 0 between closed shells. It was found from the smooth valence orbitals, as the mean of the two spins', on a grid of 20×80×80 points, so it is only qualitative near a nucleus, and means nothing inside the cores. These are its values along the same lines.

| Share | Ir–O | Ga–O | Pb–O | Ir–Pb | Pb–Pb | Ga–Pb |
| --- | --- | --- | --- | --- | --- | --- |
| 0.25 | 0.74 | 0.04 | 0.15 | 0.63 | 0.30 | 0.17 |
| 0.30 | 0.61 | 0.10 | 0.16 | 0.55 | 0.41 | 0.12 |
| 0.35 | 0.45 | 0.16 | 0.25 | 0.47 | 0.36 | 0.10 |
| 0.40 | 0.30 | 0.18 | 0.33 | 0.36 | 0.24 | 0.08 |
| 0.45 | 0.21 | 0.20 | 0.30 | 0.23 | 0.14 | 0.06 |
| 0.50 | 0.24 | 0.32 | 0.23 | 0.13 | 0.11 | 0.07 |
| 0.55 | 0.41 | 0.56 | 0.28 | 0.11 | 0.14 | 0.14 |
| 0.60 | 0.63 | 0.76 | 0.47 | 0.17 | 0.24 | 0.28 |
| 0.65 | 0.78 | 0.83 | 0.70 | 0.32 | 0.36 | 0.42 |
| 0.70 | 0.81 | 0.84 | 0.81 | 0.40 | 0.41 | 0.46 |
| 0.75 | 0.78 | 0.80 | 0.83 | 0.29 | 0.30 | 0.33 |

| Pair | Mean ELF where the density is least |
| --- | --- |
| Ir–O | 0.24 |
| Ga–O | 0.23 |
| Pb–O | 0.15 |
| Ir–Pb | 0.10 |
| Pb–Pb | 0.11 |
| Ga–Pb | 0.06 |

Its maxima above 0.6 that lie over 0.45 Å from every nucleus mark bonding pairs, lone pairs, or the closed outer shell of an anion or a cation. One this close to a heavy atom can lie inside its core. In a void with almost no density the function is unreliable. Those over 0.5 Å beyond the nearest atom's covalent radius aren't listed. This is the highest beside each site.

| Nearest site | ELF | Fractional position | Distance (Å) | Next nearest | Its distance (Å) |
| --- | --- | --- | --- | --- | --- |
| O22 | 0.89 | 0.750 0.562 0.225 | 0.55 | Ga4 | 2.14 |
| O3 | 0.88 | 0.800 0.638 0.975 | 0.64 | Ga3 | 2.13 |
| O13 | 0.88 | 0.950 0.688 0.650 | 0.60 | Ir5 | 2.36 |
| O11 | 0.88 | 0.450 0.000 0.350 | 0.57 | Pb3 | 2.10 |
| O1 | 0.88 | 0.250 0.162 0.588 | 0.60 | Pb5 | 2.09 |
| O20 | 0.88 | 0.400 0.600 0.838 | 0.56 | Ga3 | 2.02 |
| O8 | 0.88 | 0.700 0.088 0.812 | 0.60 | Ga1 | 2.13 |
| O16 | 0.88 | 0.200 0.700 0.162 | 0.55 | Ga2 | 2.01 |
| O7 | 0.88 | 0.350 0.875 0.725 | 0.60 | Pb1 | 2.18 |
| O15 | 0.88 | 0.100 0.162 0.938 | 0.65 | Pb4 | 2.06 |
| O2 | 0.87 | 0.250 0.800 0.950 | 0.55 | O16 | 2.20 |
| O17 | 0.87 | 0.600 0.788 0.262 | 0.53 | Ga2 | 2.06 |
| O21 | 0.87 | 0.500 0.950 0.988 | 0.63 | Ga1 | 1.56 |
| O5 | 0.87 | 0.000 0.250 0.288 | 0.57 | Pb3 | 2.05 |
| O23 | 0.87 | 0.200 0.500 0.362 | 0.62 | Ga4 | 2.18 |
| O19 | 0.87 | 0.050 0.388 0.750 | 0.61 | Pb4 | 2.35 |
| O4 | 0.87 | 0.450 0.188 0.162 | 0.62 | Ir4 | 2.13 |
| O6 | 0.87 | 0.700 0.988 0.512 | 0.61 | Pb2 | 1.99 |
| O14 | 0.86 | 0.850 0.325 0.938 | 0.59 | Pb4 | 1.87 |
| O18 | 0.86 | 0.450 0.488 0.550 | 0.58 | Ir5 | 2.09 |
| O24 | 0.86 | 0.200 0.750 0.438 | 0.60 | Pb6 | 2.11 |
| O10 | 0.86 | 0.000 0.050 0.188 | 0.53 | Ir3 | 2.03 |
| O12 | 0.85 | 0.850 0.225 0.475 | 0.60 | Pb3 | 2.10 |
| O9 | 0.85 | 0.250 0.375 0.112 | 0.56 | Ir1 | 1.45 |

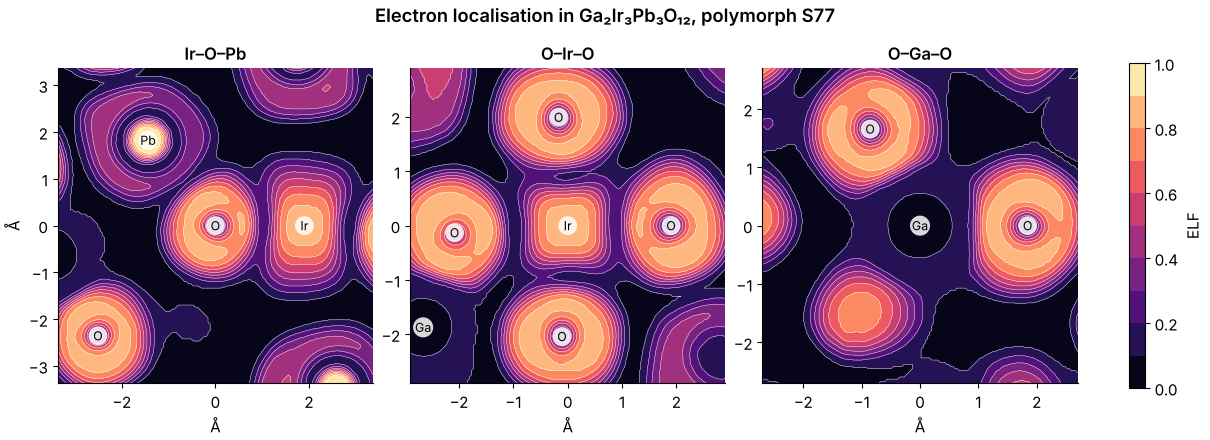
The electron localisation function of the valence electrons in planes through Ir–O–Pb, O–Ir–O and O–Ga–O. Atoms within 0.35 Å of a plane are labelled, and values inside their cores mean nothing. Any specks or ragged edges where the density is low are numerical noise.

VASP averages an electron's electrostatic energy in the smooth density over a small sphere round each nucleus. Between atoms of one element, a lower energy tends to bind the core electrons more tightly. It isn't a core level, which also feels exchange and correlation, and the true shape of the atom's own shells inside its sphere. So calculated core levels can split by more or less. These are VASP's values in eV, with the atoms in order of atomic number.

```
 average (electrostatic) potential at core
       1-118.5394       2-117.6522       3-118.8568       4-119.5939       5-118.1673
       6-118.2662       7-118.5439       8-118.2041       9-119.8205      10-119.5969
      11-118.5956      12-117.6301      13-118.3538      14-119.0835      15-119.0773
      16-118.9891      17-118.9461      18-118.2885      19-118.4669      20-119.1070
      21-118.7296      22-118.4723      23-117.8414      24-118.3792      25-114.6334
      26-115.1164      27-115.2769      28-114.3124      29 -97.3148      30 -97.2891
      31 -97.2307      32 -96.9866      33 -97.5340      34 -96.7498      35 -55.0573
      36 -55.1668      37 -55.0635      38 -56.0078      39 -54.8040      40 -55.2471
```

| Site | Energy at the core (eV) | Below the element's mean (eV) | Madelung potential of the Bader charges (V) | Of the nominal charges (V) |
| --- | --- | --- | --- | --- |
| Ga1 | -114.633 | -0.20 | -22.63 | -34.04 |
| Ga2 | -115.116 | +0.28 | -22.50 | -32.52 |
| Ga3 | -115.277 | +0.44 | -19.75 | -29.16 |
| Ga4 | -114.312 | -0.52 | -22.88 | -38.59 |
| Ir1 | -97.315 | +0.13 | -20.92 | -39.60 |
| Ir2 | -97.289 | +0.10 | -20.72 | -46.94 |
| Ir3 | -97.231 | +0.05 | -21.55 | -43.98 |
| Ir4 | -96.987 | -0.20 | -19.58 | -37.63 |
| Ir5 | -97.534 | +0.35 | -19.21 | -43.81 |
| Ir6 | -96.750 | -0.43 | -19.91 | -38.13 |
| Pb1 | -55.057 | -0.17 | -11.63 | -19.03 |
| Pb2 | -55.167 | -0.06 | -12.74 | -24.51 |
| Pb3 | -55.063 | -0.16 | -14.96 | -26.59 |
| Pb4 | -56.008 | +0.78 | -10.47 | -14.85 |
| Pb5 | -54.804 | -0.42 | -12.82 | -25.20 |
| Pb6 | -55.247 | +0.02 | -13.14 | -23.39 |
| O1 | -118.539 | -0.09 | +9.65 | +18.54 |
| O2 | -117.652 | -0.98 | +12.92 | +21.13 |
| O3 | -118.857 | +0.22 | +13.42 | +30.44 |
| O4 | -119.594 | +0.96 | +9.68 | +29.71 |
| O5 | -118.167 | -0.47 | +11.73 | +21.67 |
| O6 | -118.266 | -0.37 | +10.80 | +15.12 |
| O7 | -118.544 | -0.09 | +12.31 | +22.01 |
| O8 | -118.204 | -0.43 | +14.42 | +24.48 |
| O9 | -119.820 | +1.19 | +11.43 | +32.41 |
| O10 | -119.597 | +0.96 | +9.29 | +29.75 |
| O11 | -118.596 | -0.04 | +9.54 | +19.76 |
| O12 | -117.630 | -1.00 | +12.13 | +13.48 |
| O13 | -118.354 | -0.28 | +11.47 | +21.37 |
| O14 | -119.084 | +0.45 | +14.84 | +29.03 |
| O15 | -119.077 | +0.44 | +13.07 | +29.69 |
| O16 | -118.989 | +0.36 | +14.16 | +28.22 |
| O17 | -118.946 | +0.31 | +12.84 | +27.38 |
| O18 | -118.288 | -0.34 | +10.96 | +16.75 |
| O19 | -118.467 | -0.17 | +13.86 | +25.28 |
| O20 | -119.107 | +0.47 | +17.54 | +29.92 |
| O21 | -118.730 | +0.10 | +14.30 | +28.65 |
| O22 | -118.472 | -0.16 | +11.72 | +27.28 |
| O23 | -117.841 | -0.79 | +14.10 | +18.28 |
| O24 | -118.379 | -0.25 | +11.41 | +17.78 |

The Madelung potentials are Ewald sums over point charges at the other nuclei. A higher one binds electrons more tightly, but it leaves out the atom's own charge and the shapes of its neighbours, so it need not follow small shifts. Their energy, E = ½ Σ qV, is -10.11 eV per atom with the Bader charges and -35.33 with the nominal ones.

## Thermal expansion and heat capacity of polymorph S77

The phonons here are calculated in the learned interatomic potential that was used for the structure search.

A harmonic crystal doesn't expand. A real one does because its frequencies change with strain, so that straining it can lower the phonons' free energy at the cost of some elastic energy. Two routes are taken. The first expands to first order about the static structure, which gives every direction. The second finds the least of the free energy over several volumes, which also gives the bulk modulus against temperature, but it keeps the static shape of the cell at each volume. Neither includes the change of frequency that the phonons' own amplitudes bring.

### Polymorph S77

The structure (P1, 40 atoms) was taken from DFT and relaxed again in the learned potential, since phonons need a structure at rest in the forces that are used. Its volume went from 12.663 to 12.594 Å³ per atom, a change of −0.5%, and the furthest that an atom moved within the cell was 0.107 Å. The conventional cell is then a = 3.177, b = 12.548 and c = 13.333 Å, with α = 73.5°, β = 83.2° and γ = 82.8°.

The force constants come from moving each of the 40 atoms of the primitive cell by ±0.02 Å along three axes, in a supercell of 3240 atoms whose shortest repeat is 36.6 Å. On a mesh of 18×4×4 wave vectors, which avoids Γ, the frequencies reach 24.00 THz and average 10.19 THz. As interpolated, the lowest is imaginary, at 0.96i THz, and the 0.37% of the modes that are imaginary or under 0.1 THz are left out of every sum.

The softest interpolated modes were calculated again in supercells that hold their wave vectors, which are given in the conventional cell's reciprocal axes.

| q | Atoms in the supercell | Lowest mode as interpolated (THz) | Calculated directly (THz) |
| --- | --- | --- | --- |
| (1/2, 1/2, 1/2) | 80 | 0.97i | 0.96i |
| (1/2, 1/2, 0) | 80 | 0.97i | 0.96i |

The mesh's modes are spread as follows, per atom of the crystal. Each mode is divided among the elements by their shares of its kinetic energy.

| Frequency (THz) | All | O | Ga | Ir | Pb |
| --- | --- | --- | --- | --- | --- |
| 0.00 to 0.80 | 0.0142 | 0.0010 | 0.0006 | 0.0027 | 0.0099 |
| 0.80 to 1.60 | 0.1391 | 0.0055 | 0.0039 | 0.0126 | 0.1171 |
| 1.60 to 2.40 | 0.1753 | 0.0108 | 0.0068 | 0.0308 | 0.1271 |
| 2.40 to 3.20 | 0.1566 | 0.0154 | 0.0124 | 0.0411 | 0.0877 |
| 3.20 to 4.00 | 0.1672 | 0.0212 | 0.0233 | 0.0633 | 0.0595 |
| 4.00 to 4.80 | 0.1406 | 0.0224 | 0.0336 | 0.0662 | 0.0185 |
| 4.80 to 5.60 | 0.1219 | 0.0243 | 0.0339 | 0.0581 | 0.0056 |
| 5.60 to 6.40 | 0.1311 | 0.0390 | 0.0509 | 0.0366 | 0.0046 |
| 6.40 to 7.20 | 0.1170 | 0.0502 | 0.0352 | 0.0293 | 0.0023 |
| 7.20 to 8.00 | 0.1040 | 0.0538 | 0.0214 | 0.0277 | 0.0012 |
| 8.00 to 8.80 | 0.0894 | 0.0564 | 0.0147 | 0.0172 | 0.0011 |
| 8.80 to 9.60 | 0.0892 | 0.0724 | 0.0098 | 0.0062 | 0.0009 |
| 9.60 to 10.40 | 0.1245 | 0.1068 | 0.0092 | 0.0077 | 0.0007 |
| 10.40 to 11.20 | 0.1295 | 0.1129 | 0.0083 | 0.0077 | 0.0006 |
| 11.20 to 12.00 | 0.1057 | 0.0955 | 0.0049 | 0.0046 | 0.0007 |
| 12.00 to 12.80 | 0.0905 | 0.0823 | 0.0044 | 0.0033 | 0.0005 |
| 12.80 to 13.60 | 0.0885 | 0.0828 | 0.0020 | 0.0034 | 0.0004 |
| 13.60 to 14.40 | 0.1076 | 0.1002 | 0.0032 | 0.0041 | 0.0001 |
| 14.40 to 15.20 | 0.1033 | 0.0948 | 0.0033 | 0.0051 | 0.0001 |
| 15.20 to 16.00 | 0.1434 | 0.1346 | 0.0019 | 0.0068 | 0.0001 |
| 16.00 to 16.80 | 0.0950 | 0.0892 | 0.0021 | 0.0035 | 0.0001 |
| 16.80 to 17.60 | 0.0969 | 0.0923 | 0.0017 | 0.0028 | 0.0001 |
| 17.60 to 18.40 | 0.0889 | 0.0846 | 0.0026 | 0.0015 | 0.0001 |
| 18.40 to 19.20 | 0.0917 | 0.0868 | 0.0025 | 0.0023 | 0.0001 |
| 19.20 to 20.00 | 0.0750 | 0.0709 | 0.0023 | 0.0018 | 0.0001 |
| 20.00 to 20.80 | 0.0611 | 0.0578 | 0.0022 | 0.0010 | 0.0000 |
| 20.80 to 21.61 | 0.0778 | 0.0741 | 0.0024 | 0.0013 | 0.0000 |
| 21.61 to 22.41 | 0.0278 | 0.0269 | 0.0004 | 0.0005 | 0.0000 |
| 22.41 to 23.21 | 0.0111 | 0.0107 | 0.0001 | 0.0003 | 0.0000 |
| 23.21 to 24.01 | 0.0250 | 0.0244 | 0.0000 | 0.0006 | 0.0000 |

#### Heat capacity and entropy

With x = hν/kT, a mode adds k·x²eˣ/(eˣ − 1)² to the heat capacity, k[x/(eˣ − 1) − ln(1 − e⁻ˣ)] to the entropy, and hν/2 + kT ln(1 − e⁻ˣ) to the free energy. These are averaged over the mesh, and given per atom. The mean square frequency is 142.75 THz², which corresponds to a Debye temperature of (h/k)·√(5⟨ν²⟩/3) = 740 K.

| T (K) | Free energy (meV) | Energy (meV) | Entropy (k) | Cv (k) | Cv (J/(g K)) |
| --- | --- | --- | --- | --- | --- |
| 0 | 63.23 | 63.23 | 0.0000 | 0.0000 | 0.0000 |
| 30 | 63.13 | 63.46 | 0.1296 | 0.2588 | 0.0281 |
| 40 | 62.98 | 63.74 | 0.2219 | 0.3886 | 0.0422 |
| 50 | 62.74 | 64.13 | 0.3220 | 0.5124 | 0.0557 |
| 75 | 61.77 | 65.54 | 0.5843 | 0.7948 | 0.0864 |
| 100 | 60.22 | 67.53 | 0.8484 | 1.0499 | 0.1141 |
| 125 | 58.11 | 70.05 | 1.1083 | 1.2851 | 0.1397 |
| 150 | 55.45 | 73.06 | 1.3619 | 1.4996 | 0.1630 |
| 200 | 48.53 | 80.32 | 1.8447 | 1.8579 | 0.2020 |
| 250 | 39.61 | 88.93 | 2.2895 | 2.1248 | 0.2310 |
| 300 | 28.86 | 98.53 | 2.6950 | 2.3183 | 0.2520 |
| 350 | 16.44 | 108.84 | 3.0634 | 2.4587 | 0.2673 |
| 400 | 2.51 | 119.66 | 3.3988 | 2.5619 | 0.2785 |
| 450 | −12.81 | 130.88 | 3.7053 | 2.6391 | 0.2869 |
| 500 | −29.39 | 142.38 | 3.9865 | 2.6979 | 0.2933 |
| 600 | −65.95 | 166.01 | 4.4862 | 2.7794 | 0.3021 |
| 700 | −106.51 | 190.20 | 4.9188 | 2.8316 | 0.3078 |
| 800 | −150.57 | 214.76 | 5.2994 | 2.8667 | 0.3116 |
| 900 | −197.73 | 239.57 | 5.6385 | 2.8913 | 0.3143 |
| 1000 | −247.65 | 264.57 | 5.9441 | 2.9093 | 0.3163 |

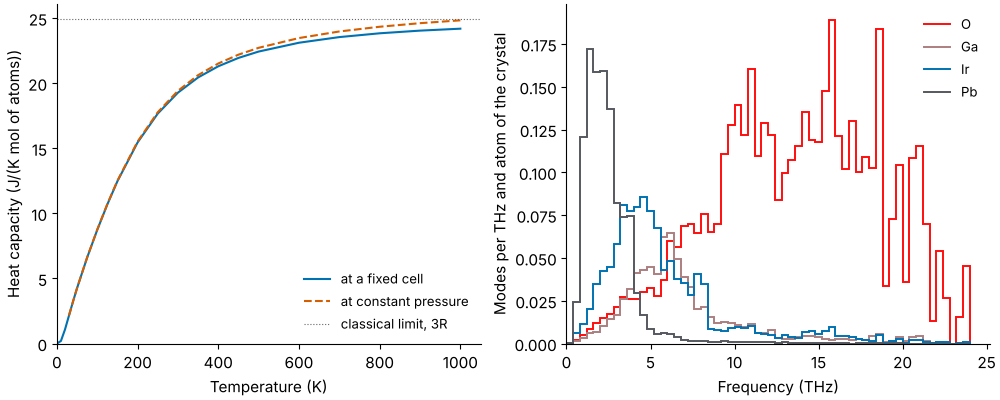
The lattice's heat capacity in S77 (left), and the density of the phonons from which it comes, divided among the elements by their shares of each mode's kinetic energy (right).

#### Stiffness

The cell was strained by ±0.6% in each of the six Voigt directions, with shears as engineering strains, and its atoms were relaxed each time. x, y and z are the Cartesian axes in which the conventional cell's unit vectors are a = (1.000, 0.000, 0.000), b = (0.125, 0.992, 0.000), c = (0.119, 0.271, 0.955). Stresses are in GPa, and positive in tension.

| Strain | xx | yy | zz | yz | xz | xy | Energy (meV/atom) | Largest shift (Å) |
| --- | --- | --- | --- | --- | --- | --- | --- | --- |
| +xx | 1.930 | 0.511 | 0.359 | 0.009 | −0.001 | 0.010 | 0.457 | 0.021 |
| −xx | −1.965 | −0.538 | −0.377 | −0.007 | −0.002 | −0.009 | 0.462 | 0.022 |
| +yy | 0.497 | 1.121 | 0.320 | 0.027 | −0.004 | 0.024 | 0.270 | 0.029 |
| −yy | −0.541 | −1.191 | −0.370 | −0.022 | −0.007 | −0.017 | 0.279 | 0.036 |
| +zz | 0.348 | 0.319 | 0.748 | 0.097 | −0.005 | 0.016 | 0.185 | 0.060 |
| −zz | −0.376 | −0.365 | −0.883 | −0.061 | −0.002 | −0.006 | 0.206 | 0.038 |
| +yz | 0.005 | 0.020 | 0.067 | 0.259 | −0.001 | −0.001 | 0.061 | 0.016 |
| −yz | −0.008 | −0.017 | −0.070 | −0.252 | 0.000 | 0.002 | 0.060 | 0.017 |
| +xz | 0.001 | 0.003 | 0.003 | −0.003 | 0.247 | 0.068 | 0.059 | 0.024 |
| −xz | −0.001 | −0.009 | −0.003 | 0.000 | −0.247 | −0.067 | 0.059 | 0.023 |
| +xy | 0.015 | 0.023 | 0.010 | 0.001 | 0.061 | 0.212 | 0.053 | 0.078 |
| −xy | −0.007 | −0.017 | −0.008 | 0.003 | −0.069 | −0.233 | 0.055 | 0.026 |

Each column of the stiffness is the difference between two such stresses over 0.012. So C₁₁ = (1.930 − (−1.965))/0.012 = 324.5 GPa. Making the matrix symmetric and giving it the relaxed structure's symmetry changes no entry by more than 0.9 GPa.

| C (GPa) | xx | yy | zz | yz | xz | xy |
| --- | --- | --- | --- | --- | --- | --- |
| xx | 324.5 | 86.9 | 60.8 | 1.2 | 0.1 | 1.8 |
| yy | 86.9 | 192.7 | 57.2 | 3.6 | 0.6 | 3.3 |
| zz | 60.8 | 57.2 | 135.9 | 12.3 | 0.1 | 1.7 |
| yz | 1.2 | 3.6 | 12.3 | 42.6 | −0.2 | −0.3 |
| xz | 0.1 | 0.6 | 0.1 | −0.2 | 41.2 | 11.0 |
| xy | 1.8 | 3.3 | 1.7 | −0.3 | 11.0 | 37.1 |

Its least eigenvalue is 27.9 GPa, so it resists every strain. Its inverse is the compliance S, and one over the sum of S's upper left nine entries is the static bulk modulus under even pressure, 100.6 GPa.

#### Grüneisen parameters

The force constants were calculated again in each of the twelve strained cells. A mode with eigenvector e and angular frequency ω then has γᵢ = −⟨e|∂D/∂εᵢ|e⟩/(2ω²) = −∂ln ω/∂εᵢ, where D is the dynamical matrix, and its volume parameter is the mean of γ along x, y and z. The optical modes at Γ are these. Modes within 0.005 THz share their mean. No separate long-range electric term is added to the phonons, so the splitting of longitudinal from transverse optical modes is missing at Γ and rough near it.

| Mode | THz | Mostly | γ xx | γ yy | γ zz | γ volume |
| --- | --- | --- | --- | --- | --- | --- |
| 4 | 0.49 | Pb 94% | −11.95 | −23.76 | −3.76 | −13.16 |
| 5 | 0.88 | Pb 91% | −0.41 | 2.37 | −3.95 | −0.66 |
| 6 | 0.92 | Pb 82% | 0.49 | 1.50 | 0.43 | 0.81 |
| 7 | 0.98 | Pb 62% | −0.57 | 4.10 | 19.37 | 7.63 |
| 8 | 1.11 | Pb 79% | 4.86 | 4.42 | 1.06 | 3.45 |
| 9 | 1.25 | Pb 68% | 3.09 | 3.33 | 6.36 | 4.26 |
| 10 | 1.31 | Pb 85% | 3.17 | 5.58 | 2.38 | 3.71 |
| 11 | 1.46 | Pb 67% | 2.01 | 1.79 | 2.01 | 1.94 |
| 12 | 1.67 | Pb 64% | 0.78 | 1.99 | 1.07 | 1.28 |
| 13 | 1.71 | Pb 59% | 1.47 | 1.93 | 1.79 | 1.73 |
| 14 | 1.78 | Ir 61% | 2.65 | 2.01 | 1.19 | 1.95 |
| 15 | 1.79 | Ir 49% | 1.40 | 1.80 | −0.13 | 1.02 |
| 16 | 1.98 | Pb 79% | 1.95 | 2.27 | 1.81 | 2.01 |
| 17 | 2.09 | Ir 52% | 0.31 | 1.03 | 1.76 | 1.04 |
| 18 | 2.10 | Pb 66% | 1.88 | 2.05 | 1.22 | 1.72 |
| 19 | 2.17 | Pb 55% | 2.34 | 1.86 | 2.09 | 2.10 |
| 20 | 2.28 | Pb 67% | 1.10 | 2.71 | 2.05 | 1.96 |
| 21 | 2.42 | Ir 42% | 0.55 | 1.35 | 0.07 | 0.66 |
| 22 | 2.52 | Pb 46% | 0.14 | 0.15 | −0.05 | 0.08 |
| 23 | 2.58 | Pb 39% | 1.78 | 2.09 | 3.15 | 2.34 |
| 24 | 2.68 | Pb 69% | 1.07 | 1.86 | 1.61 | 1.51 |
| 25 | 2.81 | Pb 64% | 1.24 | 3.01 | 1.89 | 2.05 |
| 26 | 2.89 | Ir 62% | −0.34 | 0.37 | 0.20 | 0.08 |
| 27 | 3.04 | Ir 53% | 0.82 | 1.23 | −0.05 | 0.67 |
| 28 | 3.17 | Pb 44% | 1.31 | 1.51 | 1.62 | 1.48 |
| 29 | 3.30 | Pb 43% | 0.74 | 0.96 | 0.12 | 0.61 |
| 30 | 3.39 | Ir 65% | −0.01 | 0.48 | −0.13 | 0.11 |
| 31 | 3.46 | Ir 62% | 0.57 | 0.04 | 1.28 | 0.63 |
| 32 | 3.70 | Pb 50% | 0.93 | 1.25 | 1.12 | 1.10 |
| 33 | 3.78 | Pb 52% | 0.71 | 1.05 | 0.42 | 0.73 |
| 34 | 3.85 | Ga 71% | 1.27 | 0.83 | 1.30 | 1.13 |
| 35 | 3.90 | Ga 63% | 1.48 | 1.13 | 1.32 | 1.31 |
| 36 | 4.08 | Ga 67% | −0.36 | 0.15 | 0.57 | 0.12 |
| 37 | 4.26 | Ir 52% | 0.80 | 1.26 | 0.84 | 0.96 |
| 38 | 4.44 | Ga 34% | 1.26 | 0.98 | 0.53 | 0.92 |
| 39 | 4.68 | Ir 48% | 0.08 | 0.82 | 0.11 | 0.34 |
| 40 | 4.78 | O 36% | 0.47 | 0.55 | −0.36 | 0.22 |
| 41 | 5.18 | Ga 34% | 0.84 | 0.68 | 0.26 | 0.59 |
| 42 | 5.37 | Ir 55% | 0.70 | 0.77 | 0.63 | 0.70 |
| 43 | 5.80 | Ga 41% | 0.89 | 0.72 | 0.56 | 0.72 |
| 44 | 6.00 | Ga 36% | 0.50 | 0.50 | 1.48 | 0.83 |
| 45 | 6.09 | O 59% | 0.18 | 0.35 | 2.08 | 0.87 |
| 46 | 6.20 | Ga 48% | 0.17 | 0.02 | 0.87 | 0.35 |
| 47 | 6.52 | O 55% | 0.29 | 0.10 | 1.60 | 0.66 |
| 48 | 6.98 | Ga 47% | 1.03 | 0.55 | 1.28 | 0.96 |
| 49 | 7.03 | Ga 44% | 0.71 | 0.62 | 0.35 | 0.56 |
| 50 | 7.07 | O 75% | 0.15 | 0.51 | −0.10 | 0.19 |
| 51 | 7.30 | O 94% | −1.53 | −0.13 | −0.72 | −0.79 |
| 52 | 7.62 | O 77% | −0.27 | −0.40 | −0.10 | −0.26 |
| 53 | 7.71 | O 60% | −0.47 | −0.42 | 0.32 | −0.19 |
| 54 | 8.02 | O 44% | 0.86 | 0.71 | 0.64 | 0.74 |
| 55 | 8.34 | O 89% | 1.18 | 1.54 | −0.25 | 0.83 |
| 56 | 8.48 | O 74% | 0.32 | 0.55 | 1.37 | 0.75 |
| 57 | 9.21 | O 92% | 0.21 | 0.94 | 1.61 | 0.92 |
| 58 | 9.34 | O 81% | 0.18 | 0.41 | 0.66 | 0.42 |
| 59 | 9.45 | O 94% | −0.32 | 0.14 | 0.30 | 0.04 |
| 60 | 9.63 | O 94% | −0.56 | 0.01 | 0.34 | −0.07 |
| 61 | 9.90 | O 87% | 0.93 | 0.65 | 1.46 | 1.01 |
| 62 | 10.04 | O 96% | −0.67 | 0.03 | −0.03 | −0.22 |
| 63 | 10.15 | O 90% | 0.65 | −0.04 | 0.34 | 0.32 |
| 64 | 10.22 | O 83% | 0.01 | 0.97 | 0.92 | 0.64 |
| 65 | 10.58 | O 88% | 0.69 | −0.18 | 0.35 | 0.29 |
| 66 | 10.68 | O 81% | 0.78 | 0.39 | 1.19 | 0.79 |
| 67 | 10.86 | O 81% | 0.35 | 0.45 | 0.64 | 0.48 |
| 68 | 10.98 | O 90% | 0.44 | 0.49 | 0.74 | 0.56 |
| 69 | 11.21 | O 85% | 0.69 | 0.49 | 1.37 | 0.85 |
| 70 | 11.32 | O 84% | 0.44 | 0.43 | 0.58 | 0.48 |
| 71 | 11.40 | O 95% | 0.12 | 1.15 | −0.56 | 0.24 |
| 72 | 11.83 | O 93% | 0.64 | 0.17 | 1.06 | 0.62 |
| 73 | 12.20 | O 89% | 0.45 | 0.04 | 0.11 | 0.20 |
| 74 | 12.61 | O 91% | 0.66 | −0.36 | 0.72 | 0.34 |
| 75 | 12.73 | O 89% | 0.60 | 0.61 | 1.05 | 0.75 |
| 76 | 12.78 | O 99% | 2.18 | 0.02 | 1.12 | 1.10 |
| 77 | 12.89 | O 93% | 0.47 | −0.12 | 0.15 | 0.17 |
| 78 | 13.07 | O 88% | 0.85 | 0.53 | 0.63 | 0.67 |
| 79 | 13.63 | O 96% | 1.95 | 0.95 | 1.30 | 1.40 |
| 80 | 13.66 | O 95% | 0.65 | 0.89 | 0.78 | 0.78 |
| 81 | 13.90 | O 93% | 1.17 | 1.07 | 1.77 | 1.34 |
| 82 | 14.07 | O 93% | 2.08 | −0.08 | 0.09 | 0.69 |
| 83 | 14.18 | O 90% | 1.31 | 0.82 | 1.09 | 1.07 |
| 84 | 14.48 | O 88% | 2.61 | 0.45 | 0.85 | 1.30 |
| 85 | 14.63 | O 91% | 0.24 | 0.30 | 0.59 | 0.37 |
| 86 | 14.80 | O 90% | 0.61 | 0.42 | 0.79 | 0.61 |
| 87 | 15.16 | O 90% | 0.56 | 0.99 | 0.76 | 0.77 |
| 88 | 15.52 | O 88% | 3.31 | 1.05 | 1.54 | 1.97 |
| 89 | 15.61 | O 94% | 0.77 | 0.93 | 1.23 | 0.98 |
| 90 | 15.63 | O 94% | 0.67 | 0.90 | 1.18 | 0.91 |
| 91 | 15.73 | O 97% | 1.32 | 0.61 | 0.67 | 0.86 |
| 92 | 15.91 | O 94% | 1.37 | 0.60 | 0.81 | 0.92 |
| 93 | 15.96 | O 93% | 0.75 | 0.31 | 0.53 | 0.53 |
| 94 | 16.05 | O 95% | 2.31 | 0.77 | 1.15 | 1.41 |
| 95 | 16.23 | O 93% | 0.77 | 0.55 | 1.20 | 0.84 |
| 96 | 16.54 | O 90% | 0.99 | 0.25 | 0.07 | 0.44 |
| 97 | 16.69 | O 92% | 1.85 | 0.89 | 0.76 | 1.17 |
| 98 | 16.71 | O 94% | 0.32 | 0.08 | 1.05 | 0.48 |
| 99 | 16.91 | O 90% | 1.55 | 0.01 | −0.05 | 0.50 |
| 100 | 16.97 | O 99% | 2.20 | 1.55 | 0.36 | 1.37 |
| 101 | 17.24 | O 93% | 0.88 | 0.43 | 0.98 | 0.76 |
| 102 | 17.49 | O 92% | 0.95 | 0.84 | 1.17 | 0.98 |
| 103 | 17.93 | O 94% | 1.01 | 0.82 | 0.97 | 0.93 |
| 104 | 18.33 | O 93% | 1.13 | 0.02 | 0.04 | 0.39 |
| 105 | 18.47 | O 94% | 1.92 | 0.91 | 0.83 | 1.22 |
| 106 | 18.53 | O 92% | 1.19 | 1.62 | 0.47 | 1.09 |
| 107 | 18.71 | O 95% | 0.69 | 0.59 | 0.67 | 0.65 |
| 108 | 18.77 | O 90% | 0.86 | 1.26 | 0.55 | 0.89 |
| 109 | 19.71 | O 88% | 2.45 | 2.17 | −0.10 | 1.51 |
| 110 | 19.75 | O 95% | 0.70 | 0.43 | 0.39 | 0.51 |
| 111 | 19.84 | O 97% | 0.52 | 0.49 | 0.34 | 0.45 |
| 112 | 20.06 | O 93% | 0.74 | 0.57 | 0.22 | 0.51 |
| 113 | 20.11 | O 91% | 0.71 | 0.15 | 0.29 | 0.38 |
| 114 | 20.70 | O 90% | 2.20 | 1.97 | −0.11 | 1.35 |
| 115 | 20.88 | O 94% | 0.86 | 1.53 | 0.78 | 1.06 |
| 116 | 20.92 | O 96% | 0.83 | 0.62 | 1.00 | 0.82 |
| 117 | 21.43 | O 96% | 0.98 | 1.11 | 1.07 | 1.05 |
| 118 | 22.43 | O 96% | 0.98 | 1.48 | 0.64 | 1.03 |
| 119 | 22.76 | O 97% | 1.47 | 2.31 | 0.70 | 1.50 |
| 120 | 23.63 | O 96% | 1.05 | 2.28 | 0.09 | 1.14 |

Over the whole mesh, with the branches numbered by frequency at each wave vector:

| Branch | Range (THz) | Mean γ | Its standard deviation | Heat capacity at 300 K (k) | Mostly |
| --- | --- | --- | --- | --- | --- |
| 1 | 0.96i to 0.95 | 4.30 | 7.32 | 0.555 | Pb 88% |
| 2 | 0.38 to 1.20 | 1.83 | 1.14 | 0.998 | Pb 86% |
| 3 | 0.58 to 1.38 | 1.81 | 1.44 | 0.997 | Pb 83% |
| 4 | 0.64 to 1.50 | 0.99 | 0.90 | 0.996 | Pb 86% |
| 5 | 0.93 to 1.57 | 1.87 | 0.74 | 0.996 | Pb 87% |
| 6 | 0.97 to 1.79 | 1.04 | 1.01 | 0.995 | Pb 88% |
| 7 | 1.02 to 1.92 | 1.47 | 0.90 | 0.994 | Pb 86% |
| 8 | 1.18 to 2.08 | 1.48 | 0.70 | 0.993 | Pb 81% |
| 9 | 1.27 to 2.17 | 1.31 | 1.00 | 0.992 | Pb 79% |
| 10 | 1.31 to 2.37 | 1.53 | 0.62 | 0.991 | Pb 77% |
| 11 | 1.44 to 2.46 | 1.45 | 0.43 | 0.990 | Pb 77% |
| 12 | 1.53 to 2.66 | 1.14 | 0.53 | 0.989 | Pb 76% |
| 13 | 1.63 to 3.01 | 0.96 | 0.69 | 0.987 | Pb 67% |
| 14 | 1.74 to 3.47 | 1.01 | 0.57 | 0.985 | Pb 58% |
| 15 | 1.84 to 3.55 | 1.42 | 0.50 | 0.984 | Pb 48% |
| 16 | 1.87 to 3.67 | 1.39 | 0.37 | 0.982 | Pb 60% |
| 17 | 2.00 to 3.93 | 1.22 | 0.47 | 0.981 | Pb 56% |
| 18 | 2.07 to 3.99 | 1.19 | 0.34 | 0.980 | Pb 63% |
| 19 | 2.15 to 4.04 | 1.19 | 0.68 | 0.979 | Pb 56% |
| 20 | 2.21 to 4.14 | 1.33 | 0.39 | 0.978 | Pb 57% |
| 21 | 2.29 to 4.26 | 0.64 | 0.60 | 0.976 | Ir 41% |
| 22 | 2.41 to 4.31 | 0.78 | 0.47 | 0.975 | Ir 43% |
| 23 | 2.50 to 4.53 | 0.75 | 0.53 | 0.973 | Ir 46% |
| 24 | 2.66 to 4.67 | 0.69 | 0.45 | 0.972 | Ir 47% |
| 25 | 2.76 to 4.70 | 0.62 | 0.52 | 0.970 | Ir 49% |
| 26 | 2.89 to 4.80 | 0.51 | 0.47 | 0.968 | Ir 51% |
| 27 | 2.99 to 4.87 | 0.40 | 0.26 | 0.967 | Ir 53% |
| 28 | 3.08 to 4.95 | 0.50 | 0.26 | 0.965 | Ir 57% |
| 29 | 3.27 to 5.08 | 0.55 | 0.24 | 0.961 | Ir 53% |
| 30 | 3.38 to 5.25 | 0.36 | 0.22 | 0.959 | Ir 52% |
| 31 | 3.50 to 5.31 | 0.41 | 0.33 | 0.957 | Ir 53% |
| 32 | 3.56 to 5.46 | 0.57 | 0.25 | 0.953 | Ir 54% |
| 33 | 3.76 to 5.62 | 0.58 | 0.19 | 0.950 | Ir 52% |
| 34 | 3.85 to 5.87 | 0.59 | 0.31 | 0.947 | Ga 37% |
| 35 | 3.90 to 5.93 | 0.51 | 0.33 | 0.944 | Ga 39% |
| 36 | 3.96 to 6.12 | 0.64 | 0.29 | 0.941 | Ga 40% |
| 37 | 4.12 to 6.27 | 0.65 | 0.21 | 0.939 | Ga 33% |
| 38 | 4.47 to 6.45 | 0.70 | 0.20 | 0.935 | Ga 40% |
| 39 | 4.67 to 6.53 | 0.49 | 0.18 | 0.932 | Ga 39% |
| 40 | 4.76 to 6.63 | 0.58 | 0.14 | 0.930 | Ga 34% |
| 41 | 5.13 to 6.80 | 0.57 | 0.11 | 0.926 | Ir 34% |
| 42 | 5.26 to 6.98 | 0.59 | 0.20 | 0.923 | O 35% |
| 43 | 5.73 to 7.23 | 0.68 | 0.16 | 0.917 | Ga 38% |
| 44 | 5.99 to 7.33 | 0.75 | 0.16 | 0.913 | Ga 42% |
| 45 | 6.10 to 7.38 | 0.64 | 0.24 | 0.910 | O 38% |
| 46 | 6.21 to 7.80 | 0.62 | 0.31 | 0.905 | O 44% |
| 47 | 6.47 to 7.94 | 0.74 | 0.22 | 0.900 | O 42% |
| 48 | 6.75 to 8.03 | 0.75 | 0.16 | 0.894 | O 36% |
| 49 | 7.02 to 8.10 | 0.53 | 0.28 | 0.889 | O 47% |
| 50 | 7.07 to 8.12 | 0.56 | 0.24 | 0.886 | O 49% |
| 51 | 7.32 to 8.20 | 0.08 | 0.53 | 0.880 | O 66% |
| 52 | 7.47 to 8.37 | 0.12 | 0.32 | 0.875 | O 61% |
| 53 | 7.75 to 8.77 | 0.37 | 0.43 | 0.867 | O 72% |
| 54 | 8.03 to 8.84 | 0.57 | 0.29 | 0.861 | O 62% |
| 55 | 8.36 to 9.17 | 0.67 | 0.18 | 0.853 | O 77% |
| 56 | 8.47 to 9.31 | 0.66 | 0.18 | 0.845 | O 81% |
| 57 | 8.93 to 9.43 | 0.55 | 0.21 | 0.836 | O 81% |
| 58 | 9.28 to 9.60 | 0.51 | 0.24 | 0.829 | O 84% |
| 59 | 9.46 to 9.76 | 0.36 | 0.33 | 0.823 | O 87% |
| 60 | 9.59 to 10.00 | 0.36 | 0.31 | 0.818 | O 84% |
| 61 | 9.89 to 10.14 | 0.53 | 0.20 | 0.812 | O 85% |
| 62 | 10.02 to 10.30 | 0.53 | 0.29 | 0.806 | O 88% |
| 63 | 10.06 to 10.43 | 0.43 | 0.20 | 0.802 | O 86% |
| 64 | 10.25 to 10.56 | 0.50 | 0.20 | 0.797 | O 86% |
| 65 | 10.46 to 10.87 | 0.49 | 0.13 | 0.789 | O 87% |
| 66 | 10.60 to 10.99 | 0.67 | 0.17 | 0.785 | O 85% |
| 67 | 10.68 to 11.11 | 0.91 | 0.50 | 0.779 | O 88% |
| 68 | 10.86 to 11.39 | 0.63 | 0.20 | 0.775 | O 89% |
| 69 | 10.98 to 11.46 | 0.65 | 0.18 | 0.771 | O 87% |
| 70 | 11.09 to 11.62 | 0.62 | 0.13 | 0.764 | O 90% |
| 71 | 11.40 to 11.76 | 0.46 | 0.20 | 0.756 | O 92% |
| 72 | 11.71 to 12.05 | 0.48 | 0.14 | 0.747 | O 91% |
| 73 | 11.84 to 12.22 | 0.50 | 0.21 | 0.742 | O 91% |
| 74 | 11.95 to 12.60 | 0.56 | 0.11 | 0.736 | O 91% |
| 75 | 12.06 to 12.70 | 0.51 | 0.12 | 0.732 | O 91% |
| 76 | 12.31 to 12.84 | 0.53 | 0.32 | 0.722 | O 92% |
| 77 | 12.58 to 13.00 | 0.49 | 0.26 | 0.713 | O 93% |
| 78 | 12.91 to 13.14 | 0.76 | 0.31 | 0.706 | O 92% |
| 79 | 13.20 to 13.61 | 0.94 | 0.16 | 0.693 | O 94% |
| 80 | 13.29 to 13.71 | 1.06 | 0.16 | 0.686 | O 95% |
| 81 | 13.45 to 13.93 | 1.10 | 0.18 | 0.681 | O 95% |
| 82 | 13.87 to 14.08 | 0.84 | 0.25 | 0.670 | O 93% |
| 83 | 13.97 to 14.28 | 0.86 | 0.21 | 0.664 | O 92% |
| 84 | 14.16 to 14.60 | 0.97 | 0.18 | 0.656 | O 91% |
| 85 | 14.26 to 14.77 | 0.87 | 0.16 | 0.651 | O 91% |
| 86 | 14.37 to 14.88 | 0.89 | 0.22 | 0.646 | O 92% |
| 87 | 14.61 to 15.18 | 0.95 | 0.10 | 0.637 | O 92% |
| 88 | 14.87 to 15.47 | 1.05 | 0.24 | 0.627 | O 94% |
| 89 | 15.02 to 15.62 | 0.98 | 0.10 | 0.621 | O 92% |
| 90 | 15.16 to 15.69 | 0.93 | 0.10 | 0.617 | O 94% |
| 91 | 15.27 to 15.85 | 0.81 | 0.19 | 0.612 | O 94% |
| 92 | 15.40 to 15.91 | 0.97 | 0.18 | 0.607 | O 93% |
| 93 | 15.51 to 15.97 | 0.78 | 0.22 | 0.604 | O 94% |
| 94 | 15.79 to 16.11 | 1.01 | 0.24 | 0.596 | O 95% |
| 95 | 15.85 to 16.30 | 0.90 | 0.17 | 0.592 | O 95% |
| 96 | 16.14 to 16.56 | 0.60 | 0.11 | 0.584 | O 94% |
| 97 | 16.28 to 16.69 | 0.87 | 0.41 | 0.577 | O 94% |
| 98 | 16.57 to 16.94 | 1.07 | 0.32 | 0.568 | O 93% |
| 99 | 16.92 to 17.09 | 1.00 | 0.25 | 0.558 | O 95% |
| 100 | 17.00 to 17.28 | 0.90 | 0.26 | 0.553 | O 97% |
| 101 | 17.10 to 17.48 | 0.79 | 0.12 | 0.547 | O 95% |
| 102 | 17.39 to 17.71 | 0.84 | 0.21 | 0.539 | O 95% |
| 103 | 17.66 to 17.97 | 0.88 | 0.19 | 0.530 | O 96% |
| 104 | 17.83 to 18.33 | 0.71 | 0.25 | 0.520 | O 95% |
| 105 | 18.05 to 18.53 | 0.82 | 0.24 | 0.510 | O 94% |
| 106 | 18.14 to 18.58 | 0.87 | 0.14 | 0.508 | O 93% |
| 107 | 18.31 to 18.71 | 0.93 | 0.19 | 0.503 | O 95% |
| 108 | 18.47 to 18.80 | 1.01 | 0.11 | 0.498 | O 95% |
| 109 | 18.64 to 19.71 | 0.91 | 0.44 | 0.485 | O 95% |
| 110 | 18.93 to 19.74 | 1.03 | 0.26 | 0.475 | O 95% |
| 111 | 19.24 to 19.83 | 1.03 | 0.37 | 0.470 | O 95% |
| 112 | 19.84 to 20.03 | 0.58 | 0.06 | 0.456 | O 95% |
| 113 | 20.17 to 20.66 | 0.86 | 0.28 | 0.441 | O 94% |
| 114 | 20.41 to 20.75 | 1.02 | 0.30 | 0.433 | O 95% |
| 115 | 20.60 to 21.09 | 0.94 | 0.30 | 0.427 | O 95% |
| 116 | 20.89 to 21.13 | 1.04 | 0.20 | 0.421 | O 95% |
| 117 | 21.15 to 21.42 | 1.06 | 0.27 | 0.412 | O 96% |
| 118 | 21.34 to 22.43 | 0.99 | 0.46 | 0.396 | O 96% |
| 119 | 22.23 to 22.75 | 1.13 | 0.19 | 0.378 | O 97% |
| 120 | 23.57 to 24.00 | 1.20 | 0.03 | 0.338 | O 98% |

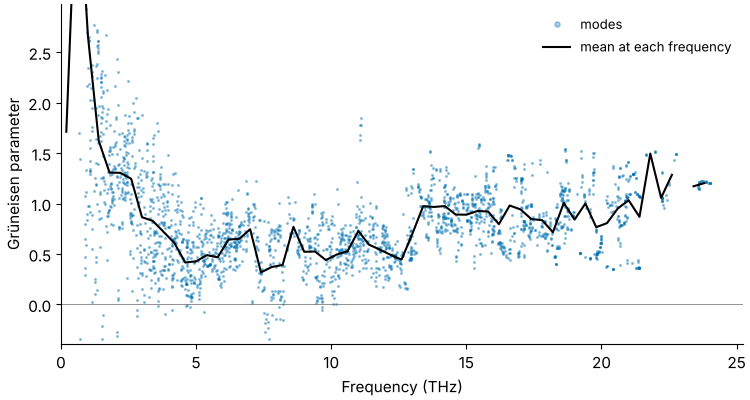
The volume Grüneisen parameters of 2,500 modes of S77 picked at random from the mesh, of which 31 lie outside the plot. A positive one softens as the crystal swells. Modes with a negative one hold 2.5% of the heat capacity at 300 K.

#### Expansion to first order

Warming at a fixed cell builds up a thermal pressure, positive in compression, whose slope with temperature is Σ c·γᵢ/V over the modes, where c is a mode's heat capacity. Letting the cell yield turns that into α = S·Σ c·γ/V. At 300 K, Cv = 2.3183 k per atom and V = 12.594 Å³ per atom, so Cv/V = 2.5416 MPa/K.

| Direction | γ, weighted by heat capacity | Thermal pressure's slope (MPa/K) | α (10⁻⁶/K) |
| --- | --- | --- | --- |
| xx | 0.862 | 2.192 | 2.55 |
| yy | 0.860 | 2.185 | 6.48 |
| zz | 0.841 | 2.137 | 13.46 |
| yz | −0.227 | −0.577 | −18.01 |
| xz | 0.127 | 0.323 | 7.32 |
| xy | 0.069 | 0.176 | 1.16 |

The first three add up to a volume coefficient of 22.5×10⁻⁶/K, and the shears are engineering strains. The tensor's principal values are −1.5, 3.9, 20.1×10⁻⁶/K. Zero-point motion alone swells the static cell by 0.58% in volume. The heat capacity at constant pressure adds T·V·α·C·α, which is 0.0168 k per atom at 300 K.

| T (K) | γ = αBV/Cv | α along a (10⁻⁶/K) | along b | along c | α volume | Volume over the static one (%) | Cp (J/(K mol of atoms)) |
| --- | --- | --- | --- | --- | --- | --- | --- |
| 30 | 2.229 | −1.15 | 2.92 | 2.50 | 6.29 | 0.589 | 2.154 |
| 40 | 1.862 | −1.07 | 3.56 | 2.97 | 7.89 | 0.596 | 3.234 |
| 50 | 1.631 | −0.92 | 3.98 | 3.32 | 9.11 | 0.604 | 4.266 |
| 75 | 1.311 | −0.50 | 4.57 | 4.08 | 11.35 | 0.630 | 6.621 |
| 100 | 1.149 | −0.09 | 4.88 | 4.82 | 13.14 | 0.661 | 8.750 |
| 125 | 1.055 | 0.33 | 5.10 | 5.56 | 14.78 | 0.696 | 10.715 |
| 150 | 0.998 | 0.75 | 5.32 | 6.27 | 16.31 | 0.735 | 12.510 |
| 200 | 0.936 | 1.51 | 5.77 | 7.47 | 18.96 | 0.823 | 15.518 |
| 250 | 0.907 | 2.11 | 6.20 | 8.37 | 21.00 | 0.923 | 17.770 |
| 300 | 0.890 | 2.55 | 6.56 | 9.01 | 22.50 | 1.032 | 19.415 |
| 350 | 0.881 | 2.88 | 6.86 | 9.46 | 23.60 | 1.147 | 20.619 |
| 400 | 0.874 | 3.12 | 7.09 | 9.79 | 24.41 | 1.268 | 21.515 |
| 450 | 0.870 | 3.30 | 7.27 | 10.04 | 25.02 | 1.391 | 22.193 |
| 500 | 0.867 | 3.44 | 7.41 | 10.22 | 25.49 | 1.518 | 22.719 |
| 600 | 0.863 | 3.63 | 7.61 | 10.48 | 26.14 | 1.776 | 23.470 |
| 700 | 0.861 | 3.76 | 7.74 | 10.64 | 26.56 | 2.040 | 23.974 |
| 800 | 0.859 | 3.84 | 7.83 | 10.75 | 26.84 | 2.307 | 24.337 |
| 900 | 0.858 | 3.90 | 7.90 | 10.82 | 27.03 | 2.576 | 24.612 |
| 1000 | 0.857 | 3.94 | 7.95 | 10.88 | 27.18 | 2.847 | 24.831 |

Under 30 K the mesh is too coarse for the few modes that count.

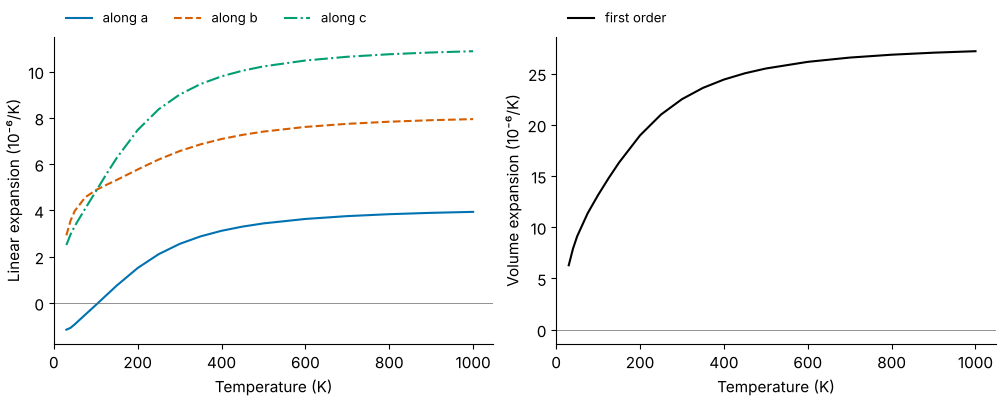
The coefficients of thermal expansion of S77, along the conventional cell's axes to first order (left) and of its volume (right).

#### The quasi-harmonic approximation over volume

At each of these volumes the cell's shape and the atoms were relaxed in the static potential, and the phonons were calculated again. Energies are in meV per atom, the static one being measured from the static minimum.

| Change (%) | Volume (Å³/atom) | Static energy | Static pressure (GPa) | Lowest mode (THz) | Mean (THz) | Phonons' free energy at 0 K | 300 K | 600 K | 900 K | In the fit |
| --- | --- | --- | --- | --- | --- | --- | --- | --- | --- | --- |
| −3.5 | 12.153 | 5.53 | 4.229 | 0.11 | 10.473 | 64.97 | 30.89 | −63.17 | −194.18 | no |
| −2.0 | 12.342 | 1.73 | 2.258 | 0.65i | 10.344 | 64.18 | 29.96 | −64.42 | −195.75 | no |
| −1.0 | 12.468 | 0.42 | 1.086 | 0.82i | 10.266 | 63.70 | 29.43 | −65.13 | −196.67 | no |
| 0.0 | 12.594 | 0.00 | 0.000 | 0.96i | 10.190 | 63.23 | 28.86 | −65.95 | −197.72 | no |
| 1.0 | 12.720 | 0.37 | −0.904 | 1.03i | 10.122 | 62.81 | 28.11 | −67.24 | −199.60 | no |
| 2.0 | 12.846 | 1.42 | −1.755 | 0.89i | 10.065 | 62.45 | 27.37 | −68.63 | −201.72 | no |
| 3.5 | 13.034 | 4.23 | −2.981 | 0.91i | 9.972 | 61.88 | 26.60 | −69.78 | −203.27 | no |
| 5.0 | 13.223 | 8.40 | −4.070 | 0.93i | 9.887 | 61.35 | 25.62 | −71.49 | −205.75 | no |
| 7.0 | 13.475 | 15.80 | −5.292 | 0.96i | 9.781 | 60.69 | 24.38 | −73.54 | −208.64 | no |
| 9.5 | 13.790 | 27.38 | −6.421 | 0.83i | 9.680 | 60.07 | 23.46 | −74.78 | −210.16 | no |

Modes that are imaginary or under 0.1 THz are left out of the sums, and take their entropy with them. So the fit uses the longest run of volumes round the static one in which a real lowest mode keeps a third of its frequency, the share that is left out changes by under 0.05%, the cell relaxed, and the results lie on smooth curves.

Fewer than five volumes remain, or the least free energy lies outside them even at 0 K, so this route gives no value.

#### Error bars

A repeat of S77 in a supercell of 1400 atoms had 0.36% of its interpolated modes imaginary beyond 0.3i THz, so it gives no value, and the results are sensitive to those settings.

The potential was tested against r²SCAN+rVV10 (with parallel spins, and no U) in a cell of 40 atoms of S77, at rest and with every atom moved at random by about 0.06 Å along each axis, one way and then the opposite way. The part of the forces that changes sign is harmonic, and the part that keeps its sign is anharmonic.

| Part | DFT's rms force (eV/Å) | The potential's over DFT's, by least squares | Rms miss |
| --- | --- | --- | --- |
| Harmonic | 1.3493 | 1.01 | 3% |
| Anharmonic | 0.3689 | 0.98 | 8% |

Scaling each set of constants to match DFT gives a further row. The expansion goes as the cubic constants over the square of the harmonic ones, γ as their plain ratio, B as the harmonic ones, and the entropy as −1.5R times their logarithm.

| Value | Source | Arithmetic | Change |
| --- | --- | --- | --- |
| Volume expansion, first order (10⁻⁶/K) | the potential against DFT | 22.50 × (1.01²/0.98 − 1) | 0.92 |
| Grüneisen parameter, αBV/Cv | the potential against DFT | 0.89 × (1.01/0.98 − 1) | 0.03 |
| Cp (J/(K mol of atoms)) | the expansion's bar | 2 × 0.92/25.41 × 0.14, which is Cp − Cv; 25.41 is the sum of the principal expansions without their signs | 0.01 |
| Vibrational entropy (J/(K mol of atoms)) | the potential against DFT | 1.5R × ln 1.01 | 0.12 |
| Static bulk modulus (GPa) | the potential against DFT | 100.59 × (1/1.01 − 1) | −1.00 |

A value's bar is the root of the sum of the squares of its changes, and at least one in the last place that is printed.

### The polymorph's values

| At 300 K | Value | Error bar | The bar covers |
| --- | --- | --- | --- |
| Volume expansion, first order (10⁻⁶/K) | 22.5 | ±0.9 | the potential against DFT |
| Grüneisen parameter, αBV/Cv | 0.89 | ±0.03 | the potential against DFT |
| Cp (J/(K mol of atoms)) | 19.42 | ±0.01 | the expansion's bar |
| Vibrational entropy (J/(K mol of atoms)) | 22.41 | ±0.12 | the potential against DFT |
| Static bulk modulus (GPa) | 100.6 | ±1.0 | the potential against DFT |
| Cp (J/(g K)) | 0.254 | ±0.001 | the expansion's bar |
| Debye temperature of the hot limit, from the mean square frequency (K) | 740 | not calculated | nothing |

The linear expansion of S77 at 300 K, to first order and in 10⁻⁶/K, is:

| Run | Along a | Along b | Along c | Least principal value | Middle | Greatest |
| --- | --- | --- | --- | --- | --- | --- |
| Main | 2.6 | 6.6 | 9.0 | −1.5 | 3.9 | 20.1 |

As a test, six supercells were drawn from the harmonic phonons' own distribution of displacements, with zero-point motion. This is the rms force that the harmonic constants miss in them, as a share of the whole, at the first of 100, 300 and 600 K where it passes 40%. The test's supercell is smaller than the phonons', and has harmonic constants of its own. A large share need not shift an element's mean frequency much.

| T (K) | All atoms of S77 | O | Ga | Ir | Pb |
| --- | --- | --- | --- | --- | --- |
| 600 | 33% | 32% | 32% | 23% | 58% |

No bar covers anharmonicity beyond the quasi-harmonic level or the functional's error. The test against DFT enters only as overall ratios of the forces in a fixed cell, and strains nothing, so the potential's error can be far over these bars, most of all in the bulk modulus. A repeat of S77 in a supercell of 1400 atoms had 0.36% of its interpolated modes imaginary beyond 0.3i THz, so it gives no value, and the results are sensitive to those settings. For S77 the route over volume gave too little to compare with, so the expansion's bar lacks the two theories' difference, which may be its largest part. With the force constants interpolated between the supercell's own wave vectors, S77 has imaginary modes down to 0.97i THz, which are left out of any sum that meets them. At q = (1/2, 1/2, 0) in the conventional cell's reciprocal axes, interpolation gives 0.97i THz, and a supercell that holds that wave vector gives 0.96i THz. So the structure may distort when cold, and values that hang on the lowest modes are unsure. The potential has no spins, so magnetic order, its heat capacity and its coupling to the lattice are left out. For Pb in S77 58% of the rms force isn't harmonic at 600 K, so that element's motion is rough from there. No separate long-range electric term is added to the phonons, so the splitting of longitudinal from transverse optical modes is missing at Γ and rough near it. Values above room temperature assume that the phase survives. The electrons' heat capacity is left out.

## Thermal conductivity of the lattice of polymorph S77

The phonons here are calculated in the learned interatomic potential that was used for the structure search.

Phonons carry heat in two ways. Each mode travels as a particle until it is scattered, which gives κ = Σ c·v·v·τ/V from its heat capacity c, group velocity v and lifetime τ. Where branches lie closer together than their widths, heat also passes between them like a wave. That second part, the coherence, comes from the terms of the Green–Kubo formula that join two different branches at one wave vector, each weighted by a Lorentzian of their difference in frequency with the sum of their widths. It is negligible in simple crystals, but its share grows with temperature, and it can dominate in large or soft cells. Both need the modes' widths, and so the cubic part of the energy.

### Polymorph S77

The structure (40 atoms in the primitive cell) is at rest in the potential, and its harmonic constants come from a supercell of 3240 atoms.

#### How anharmonic it is

Six supercells were drawn at each temperature from the harmonic phonons' own distribution of displacements, with zero-point motion and without modes under 0.3 THz. The measure is the rms of the force that the harmonic constants miss, over the rms of the whole force. The test's supercell is smaller than the phonons', and has harmonic constants of its own. Perturbation theory is taken here to be rough where that passes 0.4.

| T (K) | All atoms | O | Ga | Ir | Pb |
| --- | --- | --- | --- | --- | --- |
| 100 | 0.176 | 0.163 | 0.229 | 0.158 | 0.309 |
| 300 | 0.221 | 0.211 | 0.252 | 0.185 | 0.368 |
| 600 | 0.328 | 0.315 | 0.318 | 0.234 | 0.577 |

#### Third-order force constants

Each atom of the primitive cell was moved by ±0.03 Å along each axis, together with each atom within 5.15 Å of it, in a supercell of 160 atoms. That took 65,664 supercells. From the force F on a third atom, Φ = −[F(+,+) − F(+,−) − F(−,+) + F(−,−)]/(4h²), where h is the step. The constants were kept for the 40,510 ordered sets of three atoms, the first in the primitive cell, that all lie within that range of one another. They should not depend on the order of the three, and averaging over the orders changed them by 0.87%. They should also sum to zero over any one atom, since moving the whole crystal costs nothing. The cut-off breaks that rule slightly, and restoring it changed them by 2.32%.

#### Widths

A mode decays into two others, or merges with one, at a rate given by the golden rule, and its width is that rate over 2π. The sum runs over a mesh of 117 wave vectors, of which 59 are distinct, with tetrahedra for the conservation of energy. Natural isotopes add a width that doesn't depend on temperature. Widths here are full widths in THz, and a lifetime is τ = 1/(2π × width). These are the optical modes at Γ. The rule fails for a mode that is wider than its frequency, and overstates the isotopes' width in a flat branch. No separate long-range electric term is added to the phonons, so the splitting of longitudinal from transverse optical modes is missing at Γ and rough near it.

| Mode | THz | Width at 100 K | 300 K | 600 K | From isotopes | Lifetime at 300 K (ps) |
| --- | --- | --- | --- | --- | --- | --- |
| 4 | 0.49 | 0.0081 | 0.0266 | 0.0541 | 0.0000 | 5.98 |
| 5 | 0.88 | 0.0053 | 0.0189 | 0.0390 | 0.0000 | 8.42 |
| 6 | 0.92 | 0.0061 | 0.0227 | 0.0470 | 0.0000 | 7.01 |
| 7 | 0.98 | 0.0200 | 0.0669 | 0.1363 | 0.0000 | 2.38 |
| 8 | 1.11 | 0.0087 | 0.0350 | 0.0732 | 0.0000 | 4.55 |
| 9 | 1.25 | 0.0081 | 0.0308 | 0.0642 | 0.0000 | 5.16 |
| 10 | 1.31 | 0.0108 | 0.0364 | 0.0742 | 0.0000 | 4.37 |
| 11 | 1.46 | 0.0156 | 0.0498 | 0.1007 | 0.0000 | 3.20 |
| 12 | 1.67 | 0.0075 | 0.0296 | 0.0621 | 0.0000 | 5.37 |
| 13 | 1.71 | 0.0088 | 0.0307 | 0.0631 | 0.0000 | 5.17 |
| 14 | 1.78 | 0.0307 | 0.0983 | 0.1990 | 0.0000 | 1.62 |
| 15 | 1.79 | 0.0148 | 0.0506 | 0.1034 | 0.0000 | 3.15 |
| 16 | 1.98 | 0.0162 | 0.0559 | 0.1144 | 0.0001 | 2.85 |
| 17 | 2.09 | 0.0181 | 0.0672 | 0.1390 | 0.0000 | 2.37 |
| 18 | 2.10 | 0.0134 | 0.0456 | 0.0933 | 0.0001 | 3.49 |
| 19 | 2.17 | 0.0237 | 0.0821 | 0.1687 | 0.0000 | 1.94 |
| 20 | 2.28 | 0.0151 | 0.0522 | 0.1080 | 0.0000 | 3.05 |
| 21 | 2.42 | 0.0131 | 0.0462 | 0.0955 | 0.0001 | 3.44 |
| 22 | 2.52 | 0.0209 | 0.0694 | 0.1423 | 0.0000 | 2.29 |
| 23 | 2.58 | 0.0582 | 0.1773 | 0.3564 | 0.0001 | 0.897 |
| 24 | 2.68 | 0.0241 | 0.0783 | 0.1597 | 0.0001 | 2.03 |
| 25 | 2.81 | 0.0202 | 0.0647 | 0.1314 | 0.0001 | 2.46 |
| 26 | 2.89 | 0.0070 | 0.0275 | 0.0583 | 0.0000 | 5.79 |
| 27 | 3.04 | 0.0563 | 0.1778 | 0.3601 | 0.0001 | 0.895 |
| 28 | 3.17 | 0.0323 | 0.1054 | 0.2148 | 0.0001 | 1.51 |
| 29 | 3.30 | 0.0473 | 0.1475 | 0.2980 | 0.0001 | 1.08 |
| 30 | 3.39 | 0.0118 | 0.0462 | 0.0978 | 0.0001 | 3.44 |
| 31 | 3.46 | 0.0284 | 0.0917 | 0.1868 | 0.0001 | 1.73 |
| 32 | 3.70 | 0.0268 | 0.0874 | 0.1779 | 0.0001 | 1.82 |
| 33 | 3.78 | 0.0461 | 0.1439 | 0.2911 | 0.0001 | 1.11 |
| 34 | 3.85 | 0.0225 | 0.0946 | 0.2011 | 0.0004 | 1.68 |
| 35 | 3.90 | 0.0258 | 0.1086 | 0.2301 | 0.0004 | 1.46 |
| 36 | 4.08 | 0.0155 | 0.0634 | 0.1374 | 0.0006 | 2.49 |
| 37 | 4.26 | 0.0195 | 0.0651 | 0.1334 | 0.0002 | 2.44 |
| 38 | 4.44 | 0.0283 | 0.0995 | 0.2053 | 0.0007 | 1.59 |
| 39 | 4.68 | 0.0097 | 0.0396 | 0.0859 | 0.0009 | 3.92 |
| 40 | 4.78 | 0.0548 | 0.1865 | 0.3829 | 0.0013 | 0.848 |
| 41 | 5.18 | 0.0375 | 0.1296 | 0.2664 | 0.0040 | 1.19 |
| 42 | 5.37 | 0.0261 | 0.0892 | 0.1831 | 0.0009 | 1.76 |
| 43 | 5.80 | 0.0450 | 0.1562 | 0.3223 | 0.0057 | 0.983 |
| 44 | 6.00 | 0.0360 | 0.1309 | 0.2736 | 0.0012 | 1.20 |
| 45 | 6.09 | 0.0669 | 0.2443 | 0.5083 | 0.0007 | 0.649 |
| 46 | 6.20 | 0.0279 | 0.1084 | 0.2293 | 0.0030 | 1.43 |
| 47 | 6.52 | 0.0540 | 0.1999 | 0.4190 | 0.0026 | 0.786 |
| 48 | 6.98 | 0.0675 | 0.2249 | 0.4638 | 0.0006 | 0.706 |
| 49 | 7.03 | 0.0557 | 0.1846 | 0.3826 | 0.0023 | 0.851 |
| 50 | 7.07 | 0.0581 | 0.2061 | 0.4267 | 0.0045 | 0.756 |
| 51 | 7.30 | 0.0764 | 0.3697 | 0.8111 | 0.0012 | 0.429 |
| 52 | 7.62 | 0.0569 | 0.2081 | 0.4352 | 0.0011 | 0.761 |
| 53 | 7.71 | 0.0430 | 0.1583 | 0.3305 | 0.0010 | 0.999 |
| 54 | 8.02 | 0.0900 | 0.3002 | 0.6177 | 0.0014 | 0.528 |
| 55 | 8.34 | 0.1008 | 0.4240 | 0.9399 | 0.0016 | 0.374 |
| 56 | 8.48 | 0.0823 | 0.2758 | 0.5689 | 0.0008 | 0.575 |
| 57 | 9.21 | 0.2574 | 0.8109 | 1.6405 | 0.0005 | 0.196 |
| 58 | 9.34 | 0.0756 | 0.2480 | 0.5104 | 0.0003 | 0.641 |
| 59 | 9.45 | 0.0884 | 0.2836 | 0.5797 | 0.0041 | 0.553 |
| 60 | 9.63 | 0.2354 | 0.7106 | 1.4299 | 0.0069 | 0.222 |
| 61 | 9.90 | 0.1677 | 0.4953 | 0.9991 | 0.0018 | 0.320 |
| 62 | 10.04 | 0.2885 | 0.7855 | 1.5583 | 0.0034 | 0.202 |
| 63 | 10.15 | 0.1434 | 0.4371 | 0.8869 | 0.0010 | 0.363 |
| 64 | 10.22 | 0.0676 | 0.2156 | 0.4436 | 0.0006 | 0.736 |
| 65 | 10.58 | 0.1705 | 0.5091 | 1.0270 | 0.0018 | 0.311 |
| 66 | 10.68 | 0.0441 | 0.1390 | 0.2858 | 0.0033 | 1.12 |
| 67 | 10.86 | 0.0952 | 0.2725 | 0.5477 | 0.0009 | 0.582 |
| 68 | 10.98 | 0.1024 | 0.2921 | 0.5869 | 0.0010 | 0.543 |
| 69 | 11.21 | 0.0779 | 0.2205 | 0.4467 | 0.0014 | 0.717 |
| 70 | 11.32 | 0.0766 | 0.2163 | 0.4366 | 0.0010 | 0.732 |
| 71 | 11.40 | 0.1564 | 0.5039 | 1.0706 | 0.0014 | 0.315 |
| 72 | 11.83 | 0.1891 | 0.4846 | 0.9573 | 0.0011 | 0.328 |
| 73 | 12.20 | 0.0764 | 0.2041 | 0.4125 | 0.0035 | 0.767 |
| 74 | 12.61 | 0.0991 | 0.2716 | 0.5456 | 0.0013 | 0.583 |
| 75 | 12.73 | 0.0951 | 0.2410 | 0.4770 | 0.0008 | 0.658 |
| 76 | 12.78 | 0.0863 | 0.2771 | 0.5662 | 0.0127 | 0.549 |
| 77 | 12.89 | 0.1234 | 0.3076 | 0.6046 | 0.0041 | 0.511 |
| 78 | 13.07 | 0.0484 | 0.1306 | 0.2621 | 0.0036 | 1.19 |
| 79 | 13.63 | 0.0849 | 0.2317 | 0.4645 | 0.0021 | 0.681 |
| 80 | 13.66 | 0.0858 | 0.2363 | 0.4739 | 0.0051 | 0.659 |
| 81 | 13.90 | 0.1196 | 0.2940 | 0.5795 | 0.0049 | 0.532 |
| 82 | 14.07 | 0.1613 | 0.4440 | 0.8925 | 0.0165 | 0.346 |
| 83 | 14.18 | 0.1021 | 0.2568 | 0.5054 | 0.0018 | 0.615 |
| 84 | 14.48 | 0.0856 | 0.2274 | 0.4503 | 0.0081 | 0.676 |
| 85 | 14.63 | 0.1305 | 0.2978 | 0.5783 | 0.0044 | 0.527 |
| 86 | 14.80 | 0.2170 | 0.4497 | 0.8591 | 0.0109 | 0.346 |
| 87 | 15.16 | 0.1188 | 0.2898 | 0.5721 | 0.0043 | 0.541 |
| 88 | 15.52 | 0.0659 | 0.1627 | 0.3177 | 0.0054 | 0.946 |
| 89 | 15.61 | 0.0892 | 0.1982 | 0.3824 | 0.0027 | 0.793 |
| 90 | 15.63 | 0.0885 | 0.1878 | 0.3588 | 0.0025 | 0.836 |
| 91 | 15.73 | 0.0768 | 0.1894 | 0.3702 | 0.0041 | 0.822 |
| 92 | 15.91 | 0.0363 | 0.0800 | 0.1545 | 0.0166 | 1.65 |
| 93 | 15.96 | 0.0966 | 0.2060 | 0.3928 | 0.0191 | 0.707 |
| 94 | 16.05 | 0.0311 | 0.0796 | 0.1568 | 0.0388 | 1.34 |
| 95 | 16.23 | 0.1137 | 0.2385 | 0.4539 | 0.0093 | 0.642 |
| 96 | 16.54 | 0.0805 | 0.1958 | 0.3841 | 0.0118 | 0.767 |
| 97 | 16.69 | 0.0413 | 0.0977 | 0.1934 | 0.0019 | 1.60 |
| 98 | 16.71 | 0.1509 | 0.3286 | 0.6288 | 0.0037 | 0.479 |
| 99 | 16.91 | 0.0922 | 0.2218 | 0.4332 | 0.0029 | 0.708 |
| 100 | 16.97 | 0.0452 | 0.1112 | 0.2209 | 0.0009 | 1.42 |
| 101 | 17.24 | 0.0973 | 0.1960 | 0.3689 | 0.0042 | 0.795 |
| 102 | 17.49 | 0.1180 | 0.2438 | 0.4619 | 0.0038 | 0.643 |
| 103 | 17.93 | 0.1463 | 0.2856 | 0.5342 | 0.0036 | 0.550 |
| 104 | 18.33 | 0.0890 | 0.1892 | 0.3593 | 0.0210 | 0.757 |
| 105 | 18.47 | 0.0311 | 0.0746 | 0.1467 | 0.0291 | 1.53 |
| 106 | 18.53 | 0.0910 | 0.1779 | 0.3327 | 0.0260 | 0.781 |
| 107 | 18.71 | 0.1805 | 0.3437 | 0.6380 | 0.0027 | 0.459 |
| 108 | 18.77 | 0.1124 | 0.2138 | 0.3973 | 0.0224 | 0.674 |
| 109 | 19.71 | 0.0385 | 0.0928 | 0.1817 | 0.0188 | 1.43 |
| 110 | 19.75 | 0.1723 | 0.3364 | 0.6269 | 0.0116 | 0.457 |
| 111 | 19.84 | 0.1601 | 0.2994 | 0.5524 | 0.0000 | 0.532 |
| 112 | 20.06 | 0.2032 | 0.3441 | 0.6205 | 0.0054 | 0.455 |
| 113 | 20.11 | 0.1210 | 0.2132 | 0.3877 | 0.0000 | 0.746 |
| 114 | 20.70 | 0.0519 | 0.1079 | 0.2041 | 0.0777 | 0.858 |
| 115 | 20.88 | 0.1184 | 0.2197 | 0.4045 | 0.0023 | 0.717 |
| 116 | 20.92 | 0.1444 | 0.2619 | 0.4788 | 0.0725 | 0.476 |
| 117 | 21.43 | 0.0554 | 0.0992 | 0.1802 | 0.0588 | 1.01 |
| 118 | 22.43 | 0.1173 | 0.2069 | 0.3736 | 0.0284 | 0.676 |
| 119 | 22.76 | 0.0932 | 0.1720 | 0.3130 | 0.0027 | 0.911 |
| 120 | 23.63 | 0.1273 | 0.2081 | 0.3671 | 0.0491 | 0.619 |

Over the whole mesh at 300 K, with the branches numbered by frequency and the means weighted by heat capacity:

| Branch | Mean THz | Heat capacity (kJ/(m³ K)) | Mean speed (km/s) | Mean width (THz) | Particle conductivity (mW/(m K)) |
| --- | --- | --- | --- | --- | --- |
| 1 | 0.73 | 14.5 | 1.002 | 0.0392 | 48.3 |
| 2 | 0.97 | 27.1 | 0.655 | 0.0700 | 72.9 |
| 3 | 1.12 | 27.1 | 0.779 | 0.0564 | 42.1 |
| 4 | 1.27 | 27.3 | 0.739 | 0.0485 | 44.5 |
| 5 | 1.38 | 27.3 | 0.570 | 0.0379 | 59.6 |
| 6 | 1.53 | 27.3 | 0.587 | 0.0428 | 29.4 |
| 7 | 1.62 | 27.3 | 0.809 | 0.0588 | 73.2 |
| 8 | 1.76 | 27.2 | 0.814 | 0.0724 | 43.1 |
| 9 | 1.92 | 27.2 | 0.511 | 0.0738 | 11.2 |
| 10 | 2.07 | 27.2 | 0.750 | 0.0641 | 29.0 |
| 11 | 2.14 | 27.1 | 0.656 | 0.0561 | 21.9 |
| 12 | 2.28 | 27.1 | 0.881 | 0.0703 | 32.0 |
| 13 | 2.43 | 27.1 | 0.975 | 0.0746 | 30.4 |
| 14 | 2.61 | 27.0 | 1.143 | 0.0758 | 29.5 |
| 15 | 2.70 | 27.0 | 1.036 | 0.1010 | 20.6 |
| 16 | 2.82 | 26.9 | 1.227 | 0.0755 | 38.8 |
| 17 | 2.92 | 26.9 | 1.215 | 0.0677 | 36.1 |
| 18 | 3.00 | 26.9 | 1.189 | 0.0650 | 39.2 |
| 19 | 3.07 | 26.8 | 1.241 | 0.0785 | 38.1 |
| 20 | 3.17 | 26.8 | 1.220 | 0.0803 | 36.0 |
| 21 | 3.29 | 26.8 | 1.310 | 0.0969 | 30.9 |
| 22 | 3.40 | 26.7 | 1.213 | 0.0858 | 31.0 |
| 23 | 3.51 | 26.7 | 1.295 | 0.0895 | 32.6 |
| 24 | 3.61 | 26.6 | 1.248 | 0.1024 | 29.1 |
| 25 | 3.72 | 26.6 | 1.306 | 0.0936 | 31.7 |
| 26 | 3.82 | 26.5 | 1.199 | 0.1075 | 24.8 |
| 27 | 3.92 | 26.5 | 1.276 | 0.0992 | 32.6 |
| 28 | 4.05 | 26.4 | 1.193 | 0.0878 | 32.7 |
| 29 | 4.25 | 26.4 | 0.894 | 0.0850 | 16.0 |
| 30 | 4.38 | 26.3 | 1.300 | 0.0771 | 47.5 |
| 31 | 4.52 | 26.2 | 1.497 | 0.0750 | 71.7 |
| 32 | 4.70 | 26.1 | 1.183 | 0.0899 | 44.2 |
| 33 | 4.86 | 26.0 | 1.274 | 0.0979 | 34.4 |
| 34 | 5.04 | 25.9 | 1.220 | 0.1187 | 36.5 |
| 35 | 5.17 | 25.9 | 1.493 | 0.1345 | 39.7 |
| 36 | 5.27 | 25.8 | 1.411 | 0.1133 | 34.4 |
| 37 | 5.42 | 25.7 | 1.281 | 0.1452 | 39.8 |
| 38 | 5.59 | 25.6 | 1.307 | 0.1107 | 31.1 |
| 39 | 5.72 | 25.5 | 1.169 | 0.1346 | 21.5 |
| 40 | 5.83 | 25.5 | 1.161 | 0.1586 | 22.2 |
| 41 | 5.98 | 25.4 | 1.264 | 0.1572 | 30.4 |
| 42 | 6.11 | 25.3 | 1.054 | 0.1643 | 20.5 |
| 43 | 6.39 | 25.1 | 1.011 | 0.1614 | 13.1 |
| 44 | 6.55 | 25.0 | 0.848 | 0.1748 | 7.9 |
| 45 | 6.66 | 24.9 | 0.805 | 0.1537 | 12.0 |
| 46 | 6.83 | 24.8 | 1.033 | 0.1921 | 17.7 |
| 47 | 7.03 | 24.7 | 1.074 | 0.2212 | 12.7 |
| 48 | 7.26 | 24.5 | 0.932 | 0.2320 | 6.7 |
| 49 | 7.45 | 24.4 | 0.669 | 0.1734 | 5.0 |
| 50 | 7.57 | 24.3 | 0.784 | 0.2068 | 5.1 |
| 51 | 7.77 | 24.1 | 0.572 | 0.2748 | 2.2 |
| 52 | 7.95 | 24.0 | 0.680 | 0.2411 | 3.2 |
| 53 | 8.21 | 23.8 | 0.676 | 0.3948 | 2.2 |
| 54 | 8.44 | 23.6 | 0.617 | 0.3185 | 3.0 |
| 55 | 8.69 | 23.4 | 0.558 | 0.4335 | 1.5 |
| 56 | 8.95 | 23.2 | 0.786 | 0.3684 | 2.5 |
| 57 | 9.24 | 22.9 | 0.660 | 0.3867 | 2.1 |
| 58 | 9.47 | 22.7 | 0.546 | 0.4748 | 1.2 |
| 59 | 9.64 | 22.6 | 0.387 | 0.3862 | 0.8 |
| 60 | 9.80 | 22.4 | 0.369 | 0.4186 | 0.6 |
| 61 | 9.98 | 22.3 | 0.418 | 0.3789 | 0.8 |
| 62 | 10.16 | 22.1 | 0.455 | 0.4349 | 0.9 |
| 63 | 10.29 | 22.0 | 0.419 | 0.4199 | 0.6 |
| 64 | 10.44 | 21.8 | 0.422 | 0.3756 | 0.7 |
| 65 | 10.66 | 21.6 | 0.421 | 0.3688 | 1.0 |
| 66 | 10.78 | 21.5 | 0.402 | 0.2983 | 0.8 |
| 67 | 10.94 | 21.4 | 0.438 | 0.3575 | 0.9 |
| 68 | 11.07 | 21.2 | 0.466 | 0.3795 | 0.8 |
| 69 | 11.20 | 21.1 | 0.397 | 0.3057 | 0.8 |
| 70 | 11.39 | 20.9 | 0.495 | 0.3230 | 1.0 |
| 71 | 11.60 | 20.7 | 0.585 | 0.3207 | 1.6 |
| 72 | 11.85 | 20.5 | 0.588 | 0.3033 | 2.0 |
| 73 | 12.00 | 20.3 | 0.402 | 0.2534 | 1.0 |
| 74 | 12.18 | 20.2 | 0.591 | 0.2574 | 2.2 |
| 75 | 12.29 | 20.0 | 0.450 | 0.2549 | 1.3 |
| 76 | 12.57 | 19.8 | 0.374 | 0.2872 | 0.9 |
| 77 | 12.81 | 19.5 | 0.463 | 0.2812 | 1.2 |
| 78 | 12.99 | 19.4 | 0.300 | 0.2720 | 0.7 |
| 79 | 13.37 | 19.0 | 0.303 | 0.2440 | 0.5 |
| 80 | 13.53 | 18.8 | 0.294 | 0.2689 | 0.4 |
| 81 | 13.69 | 18.7 | 0.384 | 0.2694 | 0.8 |
| 82 | 13.97 | 18.4 | 0.280 | 0.2845 | 0.4 |
| 83 | 14.15 | 18.2 | 0.302 | 0.2570 | 0.5 |
| 84 | 14.34 | 18.0 | 0.405 | 0.2309 | 0.9 |
| 85 | 14.48 | 17.9 | 0.534 | 0.2497 | 1.4 |
| 86 | 14.63 | 17.7 | 0.418 | 0.2735 | 2.0 |
| 87 | 14.86 | 17.5 | 0.519 | 0.2685 | 1.3 |
| 88 | 15.14 | 17.2 | 0.392 | 0.2283 | 0.8 |
| 89 | 15.29 | 17.0 | 0.391 | 0.1973 | 0.9 |
| 90 | 15.41 | 16.9 | 0.426 | 0.2275 | 1.2 |
| 91 | 15.53 | 16.8 | 0.471 | 0.2206 | 1.8 |
| 92 | 15.67 | 16.6 | 0.445 | 0.1883 | 1.3 |
| 93 | 15.75 | 16.6 | 0.434 | 0.2435 | 1.0 |
| 94 | 15.97 | 16.3 | 0.446 | 0.1845 | 1.2 |
| 95 | 16.09 | 16.2 | 0.462 | 0.2321 | 1.0 |
| 96 | 16.30 | 16.0 | 0.329 | 0.2772 | 0.6 |
| 97 | 16.48 | 15.8 | 0.446 | 0.2199 | 1.0 |
| 98 | 16.75 | 15.6 | 0.503 | 0.2156 | 1.3 |
| 99 | 17.02 | 15.3 | 0.206 | 0.1862 | 0.3 |
| 100 | 17.15 | 15.2 | 0.301 | 0.2127 | 0.8 |
| 101 | 17.33 | 15.0 | 0.587 | 0.2762 | 1.6 |
| 102 | 17.55 | 14.8 | 0.699 | 0.2726 | 2.0 |
| 103 | 17.80 | 14.5 | 0.420 | 0.2426 | 0.7 |
| 104 | 18.06 | 14.3 | 0.700 | 0.2698 | 1.9 |
| 105 | 18.35 | 14.0 | 0.389 | 0.2230 | 0.7 |
| 106 | 18.43 | 13.9 | 0.390 | 0.2120 | 0.7 |
| 107 | 18.55 | 13.8 | 0.307 | 0.2126 | 0.6 |
| 108 | 18.69 | 13.7 | 0.323 | 0.2228 | 0.5 |
| 109 | 19.08 | 13.3 | 0.708 | 0.1935 | 2.4 |
| 110 | 19.37 | 13.0 | 0.542 | 0.2249 | 1.3 |
| 111 | 19.52 | 12.9 | 0.392 | 0.2427 | 0.9 |
| 112 | 19.94 | 12.5 | 0.196 | 0.3293 | 0.1 |
| 113 | 20.38 | 12.1 | 0.565 | 0.2144 | 1.6 |
| 114 | 20.63 | 11.9 | 0.402 | 0.2299 | 0.6 |
| 115 | 20.82 | 11.7 | 0.407 | 0.2915 | 0.9 |
| 116 | 21.00 | 11.5 | 0.333 | 0.2551 | 0.5 |
| 117 | 21.27 | 11.3 | 0.378 | 0.1943 | 0.6 |
| 118 | 21.79 | 10.8 | 0.753 | 0.3570 | 3.1 |
| 119 | 22.39 | 10.3 | 0.329 | 0.3403 | 0.6 |
| 120 | 23.74 | 9.3 | 0.316 | 0.3761 | 0.3 |

The heat capacity comes to 2.54 MJ/(m³ K), and the last column to 1.67 W/(m K). The mean mode moves at 0.76 km/s and has a width of 0.20 THz, against a mean spacing between branches of 24.00/120 = 0.20 THz. Weighted by the particle conductivity, the median speed is 1.89 km/s, the median lifetime 2.1 ps and the median mean free path 4.0 nm.

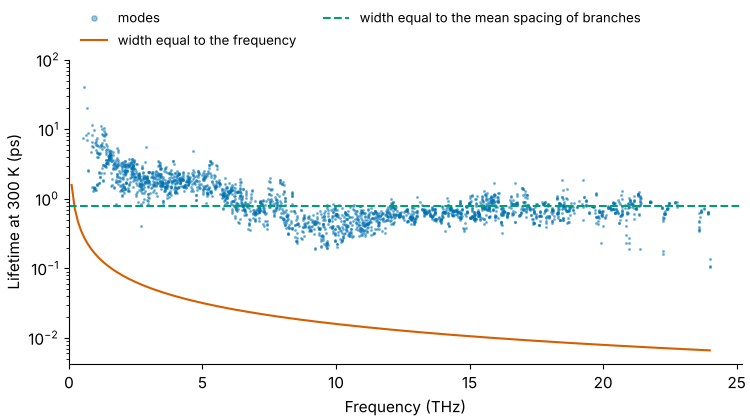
The lifetimes at 300 K of 2,500 modes of S77, picked at random from the mesh's distinct wave vectors. Modes below the dashed line overlap their neighbours, as do some above it where branches crowd. Below the solid line a mode would hardly oscillate, and none of those drawn lies there.

#### The conductivity

Conductivities are in W/(m K). x, y and z are the Cartesian axes in which the conventional cell's unit vectors are a = (1.000, 0.000, 0.000), b = (0.125, 0.992, 0.000), c = (0.119, 0.271, 0.955).

| T (K) | xx | yy | zz | yz | xz | xy | Mean as particles | Mean between branches | Mean in total | Width ÷ frequency, capped at 100%, mean by heat capacity |
| --- | --- | --- | --- | --- | --- | --- | --- | --- | --- | --- |
| 50 | 17.572 | 1.214 | 1.035 | 0.154 | −0.095 | −0.203 | 6.576 | 0.031 | 6.607 | 0.4% |
| 100 | 12.543 | 0.711 | 0.557 | 0.077 | −0.041 | −0.091 | 4.488 | 0.116 | 4.604 | 0.9% |
| 150 | 9.223 | 0.573 | 0.452 | 0.057 | −0.027 | −0.059 | 3.208 | 0.208 | 3.416 | 1.4% |
| 200 | 7.288 | 0.522 | 0.425 | 0.050 | −0.021 | −0.044 | 2.463 | 0.282 | 2.745 | 1.8% |
| 300 | 5.245 | 0.493 | 0.420 | 0.045 | −0.015 | −0.029 | 1.673 | 0.380 | 2.053 | 2.6% |
| 400 | 4.186 | 0.489 | 0.429 | 0.043 | −0.012 | −0.022 | 1.266 | 0.436 | 1.701 | 3.4% |
| 500 | 3.534 | 0.491 | 0.439 | 0.041 | −0.011 | −0.017 | 1.018 | 0.471 | 1.488 | 4.2% |
| 600 | 3.090 | 0.494 | 0.449 | 0.040 | −0.009 | −0.015 | 0.851 | 0.494 | 1.344 | 5.0% |
| 750 | 2.636 | 0.500 | 0.461 | 0.039 | −0.008 | −0.012 | 0.682 | 0.517 | 1.199 | 6.2% |
| 900 | 2.327 | 0.506 | 0.472 | 0.038 | −0.007 | −0.010 | 0.570 | 0.532 | 1.102 | 7.5% |

At 300 K the principal values are 0.399, 0.514 and 5.25, and the terms between branches give 18% of the mean. From 300 to 600 K the mean goes as T to the power −0.61, where particles with a classical heat capacity would give −1. The value at 50 K hangs on few modes, and is the least sure.

With the heat capacity C, the mean conductivity gives the diffusivity κ/C, which sets how fast a change of temperature spreads, and the effusivity √(κC), which sets how much heat a surface takes up.

| T (K) | κ (W/(m K)) | C (MJ/(m³ K)) | Diffusivity (mm²/s) | Effusivity (W √s/(m² K)) |
| --- | --- | --- | --- | --- |
| 100 | 4.60 | 1.15 | 4.00 | 2300 |
| 300 | 2.05 | 2.54 | 0.808 | 2280 |
| 600 | 1.34 | 3.05 | 0.441 | 2020 |

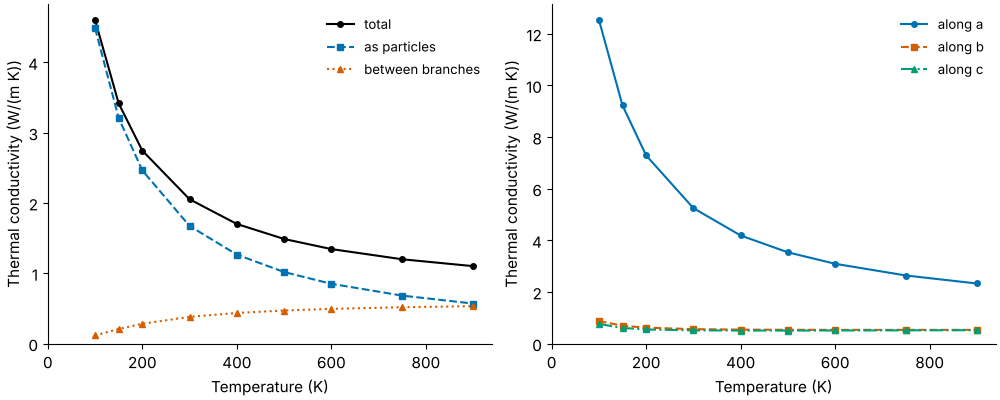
The lattice's thermal conductivity of S77, from the first run (on a mesh, with Lorentzian lines), as the mean over directions with its two parts (left), and in total along the conventional cell's axes (right).

#### Which phonons carry it

| Frequency (THz) | Particle conductivity at 300 K (mW/(m K)) |
| --- | --- |
| 0.00 to 1.20 | 210.6 |
| 1.20 to 2.40 | 371.2 |
| 2.40 to 3.60 | 277.3 |
| 3.60 to 4.80 | 395.4 |
| 4.80 to 6.00 | 221.1 |
| 6.00 to 7.20 | 83.4 |
| 7.20 to 8.40 | 40.6 |
| 8.40 to 9.60 | 10.2 |
| 9.60 to 10.80 | 5.9 |
| 10.80 to 12.00 | 7.5 |
| 12.00 to 13.20 | 7.1 |
| 13.20 to 14.40 | 3.5 |
| 14.40 to 15.60 | 9.3 |
| 15.60 to 16.80 | 7.3 |
| 16.80 to 18.00 | 6.9 |
| 18.00 to 19.20 | 4.4 |
| 19.20 to 20.40 | 4.6 |
| 20.40 to 21.60 | 3.5 |
| 21.60 to 22.80 | 3.1 |
| 22.80 to 24.00 | 0.3 |

| Mean free path up to (nm) | Share of the particle conductivity |
| --- | --- |
| 0.24 | 0.5% |
| 0.48 | 2.4% |
| 0.96 | 6.3% |
| 1.9 | 14.4% |
| 3.9 | 46.0% |
| 7.7 | 77.5% |
| 15 | 89.1% |
| 31 | 95.8% |
| 62 | 96.8% |

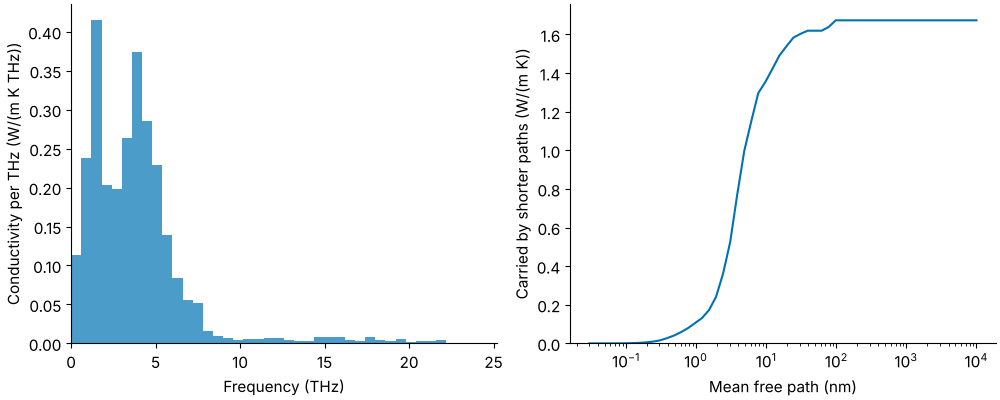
Which phonons of S77 carry the particle part of the conductivity at 300 K, by frequency (left) and accumulated over mean free path (right). Half of it comes from under 3.5 THz, and half from paths shorter than 4.0 nm.

Walls a distance L apart add a rate of about v/L to each mode. This is the mean conductivity with them, taking the terms between branches as unchanged, beside that of an isotopically pure crystal.

| T (K) | Large crystal | L = 10 nm | L = 30 nm | L = 100 nm | L = 1,000 nm | No isotopes |
| --- | --- | --- | --- | --- | --- | --- |
| 100 | 4.60 | 1.79 | 2.81 | 3.72 | 4.46 | 4.65 |
| 300 | 2.05 | 1.49 | 1.77 | 1.94 | 2.04 | 2.06 |
| 600 | 1.34 | 1.16 | 1.26 | 1.31 | 1.34 | 1.35 |

#### Convergence

At 300 K, as means over directions in W/(m K):

| Run | Wave vectors | Range of the constants (Å) | As particles | Between branches | Total |
| --- | --- | --- | --- | --- | --- |
| Main | 117 | 5.15 | 1.673 | 0.380 | 2.053 |
| Coarser mesh | 60 | 5.15 | 1.619 | 0.376 | 1.994 |
| Coarser mesh and shorter range | 60 | 4.23 | 1.594 | 0.376 | 1.969 |

The bar below also uses the test against r²SCAN+rVV10 that was made for the thermal expansion, in which the potential's harmonic forces were 1.01 times DFT's, and its anharmonic ones 0.98 times.

The runs' differences give an error bar on the mean at 300 K. Where the finer mesh gives more, what a mesh misses is taken to go as its spacing. The particle part goes as the harmonic constants to the power 3.5, over the square of the cubic ones, and the coherence roughly as the root of the harmonic ones. Scaling each set to match DFT's forces gives the last two rows.

| Source | Arithmetic | Change (W/(m K)) |
| --- | --- | --- |
| Mesh, carried on to an endless one | (2.053 − 1.994)/(∛(117/60) − 1) | 0.237 |
| Range of the constants | 1.969 − 1.994 | −0.025 |
| The potential against DFT, in the particle part | 1.673 × (0.98²/1.01^3.5 − 1) | −0.121 |
| The potential against DFT, in the coherence | 0.380 × (1/√1.01 − 1) | −0.002 |

The root of the sum of their squares is 0.267 W/(m K).

A finite mesh misses the longest sound waves, and relaxation times treat collisions that keep the crystal momentum as if they resisted the flow. Both tend to make the value too low, and leaving out four-phonon scattering and defects makes it too high.

### The polymorph's values

At 300 K the mean is 2.1 ± 0.3 W/(m K). That bar is the mean's alone, and covers the mesh and the range of the third-order constants, and the potential's difference from DFT. It doesn't cover the harmonic supercell's size, four-phonon scattering, the shift of frequencies with temperature or defects, which may matter more.

At 300 K S77 conducts 5.25, 0.560 and 0.512 W/(m K) along its conventional axes a, b and c. Half of its particle part comes from mean free paths under 4.0 nm, and grains of 30 nm would bring the mean down to 1.77 W/(m K).

This is the lattice's part alone. If it is a metal, as in the DFT that relaxed it, the electrons carry heat too and scatter the phonons, and both are left out. With the force constants interpolated between the supercell's own wave vectors, S77 has imaginary modes down to 0.97i THz, which are left out of any sum that meets them. At q = (1/2, 1/2, 0) in the conventional cell's reciprocal axes, interpolation gives 0.97i THz, and a supercell that holds that wave vector gives 0.96i THz. So the structure may distort when cold, and values that hang on the lowest modes are unsure. The potential has no spins, so magnetic order, its heat capacity and its coupling to the lattice are left out. For Pb in S77 58% of the rms force isn't harmonic at 600 K, so that element's motion is rough from there. No separate long-range electric term is added to the phonons, so the splitting of longitudinal from transverse optical modes is missing at Γ and rough near it. The values are for a perfect crystal, and assume that the phase survives at each temperature.



Further known sources of error: the mesh of k-points or wave vectors.

## Inelastic neutron scattering of polymorph S77

The phonons here are calculated in the learned interatomic potential that was used for the structure search.

A neutron that creates a phonon loses that phonon's energy, so the scattering at each momentum transfer Q maps the spectrum. For one mode of angular frequency ω and eigenvector e, the strength is |Σ b·exp(−Q·U·Q/2)·(Q·e)/√m|²·(n + 1)·ħ/(2ω). Σ runs over the primitive cell's N atoms, b is the natural element's coherent scattering length in pymatgen's table, U the atom's mean square displacement, m its mass and n the mode's occupation. The dynamical matrix is taken at Q with the atoms' positions in its phases, so e already holds the phase factor through which the atoms interfere. S(Q, E) is the sum of the strengths in an energy bin, averaged over the directions of Q, and divided by N and by the bin's width. Modes under 0.1 THz are left out.

### Polymorph S77

The phonons are the learned potential's, from a supercell of 3240 atoms. In each of 40 shells of Q, 0.25 1/Å thick, 100 vectors were drawn at random. The table gives S(Q, E) in thousandths of fm² per meV and atom, averaged over ranges of Q in 1/Å. Empty rows are skipped. Below the optical modes the scattering comes from few of the vectors, and is the least sure. Warming fills the low modes, but its thermal factor also weakens every one-phonon line, so the warm spectrum can lie under the cold one at high energies.

| Energy (meV) | 20 K, Q 0 to 2 | 20 K, Q 2 to 4 | 20 K, Q 4 to 6 | 20 K, Q 6 to 8 | 20 K, Q 8 to 10 | 300 K, Q 2 to 10 |
| --- | --- | --- | --- | --- | --- | --- |
| 0.0 to 2.6 | 0.7 | 7.9 | 24.0 | 46.7 | 73.1 | 242.3 |
| 2.6 to 5.2 | 2.1 | 29.6 | 64.9 | 117.9 | 200.0 | 410.5 |
| 5.2 to 7.7 | 2.7 | 31.8 | 71.7 | 147.0 | 215.4 | 339.7 |
| 7.7 to 10.3 | 2.3 | 24.2 | 55.9 | 113.5 | 178.2 | 220.2 |
| 10.3 to 12.9 | 1.8 | 17.5 | 40.2 | 86.5 | 118.7 | 135.6 |
| 12.9 to 15.5 | 1.8 | 16.8 | 39.5 | 89.3 | 122.5 | 122.9 |
| 15.5 to 18.1 | 1.3 | 13.9 | 33.5 | 74.6 | 104.2 | 93.7 |
| 18.1 to 20.6 | 1.2 | 12.0 | 28.4 | 63.3 | 89.2 | 74.4 |
| 20.6 to 23.2 | 1.2 | 9.5 | 25.1 | 53.9 | 70.7 | 57.5 |
| 23.2 to 25.8 | 1.3 | 11.1 | 28.0 | 55.6 | 74.3 | 55.1 |
| 25.8 to 28.4 | 1.2 | 10.8 | 28.0 | 53.1 | 76.7 | 51.0 |
| 28.4 to 31.0 | 1.1 | 10.3 | 25.7 | 47.0 | 69.6 | 43.6 |
| 31.0 to 33.6 | 1.1 | 9.6 | 23.6 | 44.7 | 67.4 | 40.5 |
| 33.6 to 36.1 | 0.6 | 6.8 | 17.7 | 33.3 | 48.6 | 28.4 |
| 36.1 to 38.7 | 0.6 | 6.9 | 18.5 | 33.3 | 47.3 | 27.5 |
| 38.7 to 41.3 | 1.2 | 10.7 | 29.5 | 50.4 | 74.4 | 40.7 |
| 41.3 to 43.9 | 1.4 | 10.7 | 27.3 | 49.1 | 73.3 | 38.8 |
| 43.9 to 46.5 | 1.5 | 10.8 | 29.1 | 50.0 | 74.2 | 39.4 |
| 46.5 to 49.0 | 1.0 | 7.3 | 19.3 | 33.6 | 50.9 | 26.0 |
| 49.0 to 51.6 | 1.2 | 8.3 | 21.3 | 38.8 | 60.1 | 30.0 |
| 51.6 to 54.2 | 1.2 | 7.1 | 17.1 | 29.8 | 47.1 | 23.0 |
| 54.2 to 56.8 | 1.1 | 6.1 | 15.3 | 27.7 | 42.1 | 20.8 |
| 56.8 to 59.4 | 1.1 | 6.7 | 18.2 | 30.9 | 49.0 | 23.8 |
| 59.4 to 61.9 | 0.9 | 5.9 | 15.7 | 27.1 | 42.3 | 20.6 |
| 61.9 to 64.5 | 1.3 | 7.7 | 20.8 | 36.2 | 56.1 | 27.5 |
| 64.5 to 67.1 | 1.3 | 7.4 | 21.4 | 36.4 | 55.5 | 27.0 |
| 67.1 to 69.7 | 0.8 | 5.1 | 13.6 | 24.0 | 38.2 | 17.9 |
| 69.7 to 72.3 | 0.9 | 5.7 | 15.8 | 27.2 | 40.4 | 19.7 |
| 72.3 to 74.8 | 0.9 | 4.2 | 11.3 | 21.0 | 33.4 | 15.5 |
| 74.8 to 77.4 | 1.1 | 6.2 | 16.8 | 29.0 | 46.3 | 21.9 |
| 77.4 to 80.0 | 0.6 | 2.8 | 7.5 | 14.2 | 22.1 | 10.3 |
| 80.0 to 82.6 | 0.7 | 3.2 | 8.1 | 14.1 | 23.5 | 10.8 |
| 82.6 to 85.2 | 0.4 | 2.3 | 5.9 | 10.3 | 17.1 | 7.8 |
| 85.2 to 87.8 | 0.9 | 4.6 | 12.1 | 21.6 | 35.6 | 16.2 |
| 87.8 to 90.3 | 0.3 | 1.7 | 4.5 | 8.2 | 12.8 | 6.0 |
| 90.3 to 92.9 | 0.3 | 1.6 | 4.0 | 7.4 | 11.5 | 5.4 |
| 92.9 to 95.5 | 0.1 | 0.4 | 1.1 | 1.5 | 3.5 | 1.4 |
| 95.5 to 98.1 | 0.1 | 0.7 | 1.8 | 3.4 | 5.1 | 2.5 |
| 98.1 to 100.7 | 0.1 | 0.5 | 1.9 | 3.0 | 4.5 | 2.2 |

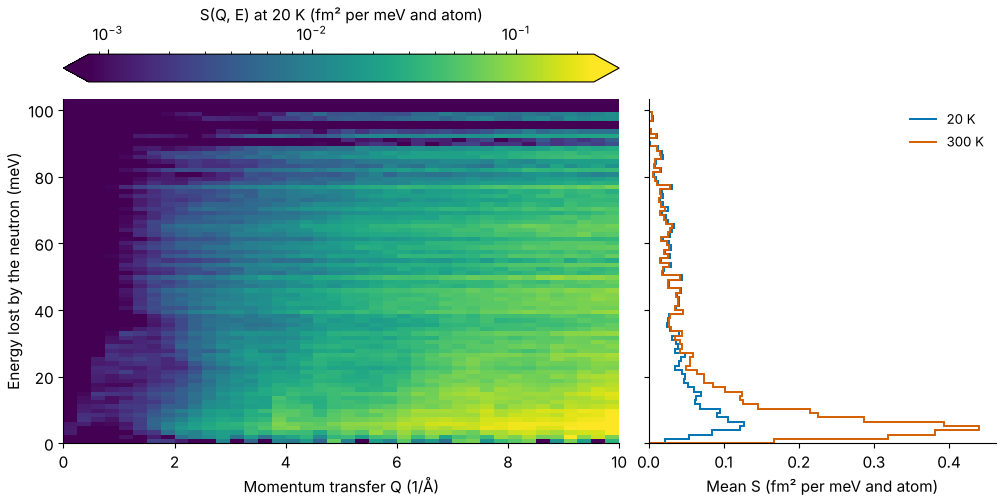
The coherent one-phonon scattering by a powder of S77 at 20 K (left, on a logarithmic scale), and its mean over Q from 2 to 10 1/Å at two temperatures (right). The speckle comes from sampling 100 vectors in each shell of Q.

These are the peaks of the mean spectrum at 20 K. A peak is a bin, 1.29 meV wide, that stands over three combined standard errors above the dip between it and any higher one. The search starts after the first bin that lies wholly above 0.1 THz, and at most the ten highest are listed.

| Energy (meV) | THz | S (fm² per meV and atom) | Standard error of S over ten batches of directions |
| --- | --- | --- | --- |
| 5.8 | 1.40 | 0.1275 | ±0.0023 |
| 14.8 | 3.59 | 0.0703 | ±0.0008 |
| 26.5 | 6.40 | 0.0486 | ±0.0007 |
| 29.0 | 7.02 | 0.0390 | ±0.0007 |
| 32.9 | 7.96 | 0.0408 | ±0.0008 |
| 39.4 | 9.52 | 0.0454 | ±0.0009 |
| 45.8 | 11.08 | 0.0436 | ±0.0010 |
| 49.7 | 12.01 | 0.0443 | ±0.0012 |
| 65.2 | 15.76 | 0.0343 | ±0.0006 |
| 76.8 | 18.57 | 0.0316 | ±0.0005 |

### Limits

As a test, six supercells were drawn from the harmonic phonons' own distribution of displacements, with zero-point motion. This is the rms force that the harmonic constants miss in them, as a share of the whole, at the first of 100, 300 and 600 K where it passes 40%. The test's supercell is smaller than the phonons', and has harmonic constants of its own. A large share need not shift an element's mean frequency much.

| T (K) | All atoms of S77 | O | Ga | Ir | Pb |
| --- | --- | --- | --- | --- | --- |
| 600 | 33% | 32% | 32% | 23% | 58% |

The bars cover the sampling alone. Incoherent scattering, absorption, scattering by several phonons and the modes' widths are left out, as is which Q and E an instrument can reach. With the force constants interpolated between the supercell's own wave vectors, S77 has imaginary modes down to 0.97i THz, which are left out of any sum that meets them. At q = (1/2, 1/2, 0) in the conventional cell's reciprocal axes, interpolation gives 0.97i THz, and a supercell that holds that wave vector gives 0.96i THz. So the structure may distort when cold, and values that hang on the lowest modes are unsure. For Pb in S77 58% of the rms force isn't harmonic at 600 K, so that element's motion is rough from there. No separate long-range electric term is added to the phonons, so the splitting of longitudinal from transverse optical modes is missing at Γ and rough near it. Neutrons are strongly absorbed by natural Ir, and that absorption is left out. The potential has no spins, and magnetic scattering is left out.

## Powder patterns and thermal motion of polymorph S77

DFT here is VASP in r²SCAN+rVV10.

The phonons here are calculated in the learned interatomic potential that was used for the structure search.

A powder pattern is how a laboratory would recognise the phase. The lines' places follow from the cell by Bragg's law, λ = 2d sin θ, and their strengths from the structure factor F = Σ f·exp(−2π² g·U·g)·exp(2πi g·r), summed over the atoms. Here g is the reciprocal vector of length 1/d, r an atom's place, U its tensor of mean square displacements, and f its scattering strength. For X-rays f starts at the atomic number and falls with sin θ/λ, and for neutrons it's a fixed length, which doesn't grow with the atomic number. Both come from standard tables for neutral, natural atoms. The wavelength is set to λ = 1.5406 Å (copper Kα₁) throughout.

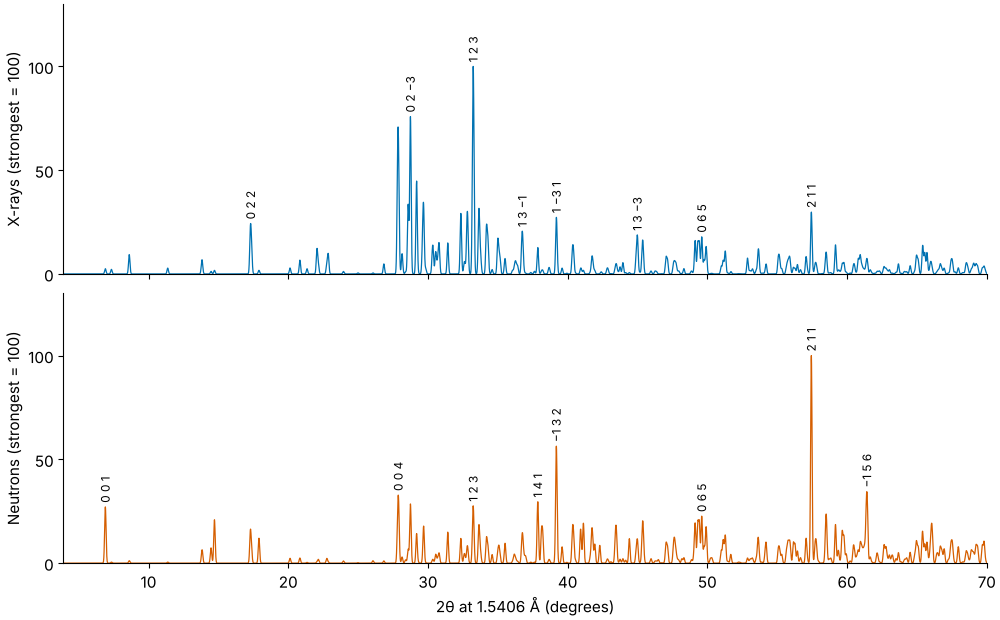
The calculated powder pattern of S77, for X-rays (top) and neutrons (bottom). Lines are given a full width of 0.12°, and some strong peaks are labelled, in the conventional cell of S77, by the reflection that adds the most at their top.

### Polymorph S77

DFT's static cell, in P1, has a = 3.200, b = 12.553 and c = 13.319 Å, with α = 73.3°, β = 83.1° and γ = 82.7°. The thermal strain comes from the learned potential's phonons in twelve strained cells. To first order it is the elastic compliance times Σ E·γ/V, where E is a mode's energy with its zero-point part, γ its Grüneisen tensor and V the volume. At 300 K that gives 0.18%, 0.31% and 0.41% along a, b and c. The cell then has a = 3.206, b = 12.592 and c = 13.373 Å, with α = 73.7°, β = 83.0° and γ = 82.7°, which is 1.0% larger in volume. The fractional coordinates are left as DFT's.

#### Thermal motion

An atom of mass m has U = Σ E·e·e*/(m·ω²), averaged over the mesh's wave vectors and summed over the branches, where E is a mode's energy with its zero-point part and e the atom's part of its eigenvector. These come from the learned potential's harmonic phonons, on a mesh of 18×4×4. A finite mesh misses a little of the longest waves' motion. At 300 K the distinct sites have the following, in Å², with B = 8π²U for the mean.

| Element and Wyckoff letter | x | y | z | Least U | Middle | Greatest | Mean U | B |
| --- | --- | --- | --- | --- | --- | --- | --- | --- |
| O a | 0.2587 | 0.1215 | 0.6241 | 0.0050 | 0.0060 | 0.0162 | 0.0090 | 0.71 |
| O a | 0.2612 | 0.8306 | 0.9107 | 0.0056 | 0.0090 | 0.0092 | 0.0080 | 0.63 |
| O a | 0.8358 | 0.5872 | 0.0036 | 0.0041 | 0.0050 | 0.0067 | 0.0053 | 0.42 |
| O a | 0.4669 | 0.2108 | 0.1144 | 0.0032 | 0.0036 | 0.0088 | 0.0052 | 0.41 |
| O a | 0.8600 | 0.2759 | 0.2665 | 0.0049 | 0.0068 | 0.0089 | 0.0069 | 0.54 |
| O a | 0.8724 | 0.9963 | 0.5215 | 0.0052 | 0.0071 | 0.0107 | 0.0077 | 0.61 |
| O a | 0.3226 | 0.9215 | 0.6957 | 0.0060 | 0.0063 | 0.0082 | 0.0068 | 0.54 |
| O a | 0.7049 | 0.0396 | 0.8126 | 0.0049 | 0.0050 | 0.0099 | 0.0066 | 0.52 |
| O a | 0.3760 | 0.4038 | 0.1039 | 0.0032 | 0.0036 | 0.0095 | 0.0054 | 0.43 |
| O a | 0.0394 | 0.0217 | 0.1637 | 0.0036 | 0.0041 | 0.0077 | 0.0051 | 0.41 |
| O a | 0.4791 | 0.9540 | 0.3513 | 0.0046 | 0.0047 | 0.0072 | 0.0055 | 0.43 |
| O a | 0.7654 | 0.2717 | 0.4612 | 0.0063 | 0.0079 | 0.0089 | 0.0077 | 0.61 |
| O a | 0.9903 | 0.6395 | 0.6501 | 0.0064 | 0.0076 | 0.0105 | 0.0081 | 0.64 |
| O a | 0.9749 | 0.3478 | 0.9504 | 0.0054 | 0.0060 | 0.0082 | 0.0065 | 0.52 |
| O a | 0.0937 | 0.1111 | 0.9671 | 0.0046 | 0.0050 | 0.0052 | 0.0049 | 0.39 |
| O a | 0.2136 | 0.7157 | 0.1193 | 0.0037 | 0.0045 | 0.0100 | 0.0061 | 0.48 |
| O a | 0.5995 | 0.8282 | 0.2355 | 0.0043 | 0.0044 | 0.0074 | 0.0054 | 0.43 |
| O a | 0.6064 | 0.5069 | 0.5497 | 0.0054 | 0.0112 | 0.0116 | 0.0094 | 0.74 |
| O a | 0.0487 | 0.4379 | 0.7358 | 0.0067 | 0.0071 | 0.0131 | 0.0090 | 0.71 |
| O a | 0.4361 | 0.5562 | 0.8355 | 0.0047 | 0.0049 | 0.0101 | 0.0066 | 0.52 |
| O a | 0.6573 | 0.9376 | 0.0144 | 0.0038 | 0.0053 | 0.0088 | 0.0060 | 0.47 |
| O a | 0.7642 | 0.5287 | 0.2053 | 0.0039 | 0.0047 | 0.0069 | 0.0052 | 0.41 |
| O a | 0.2193 | 0.4481 | 0.3774 | 0.0049 | 0.0062 | 0.0083 | 0.0065 | 0.51 |
| O a | 0.0411 | 0.7648 | 0.4154 | 0.0053 | 0.0078 | 0.0107 | 0.0080 | 0.63 |
| Ga a | 0.1894 | 0.9837 | 0.8995 | 0.0041 | 0.0048 | 0.0069 | 0.0052 | 0.41 |
| Ga a | 0.6813 | 0.7952 | 0.1045 | 0.0035 | 0.0042 | 0.0056 | 0.0044 | 0.35 |
| Ga a | 0.9281 | 0.5032 | 0.9039 | 0.0041 | 0.0055 | 0.0063 | 0.0053 | 0.42 |
| Ga a | 0.7698 | 0.3962 | 0.3279 | 0.0041 | 0.0048 | 0.0057 | 0.0049 | 0.39 |
| Ir a | 0.9199 | 0.3059 | 0.1125 | 0.0022 | 0.0023 | 0.0041 | 0.0029 | 0.23 |
| Ir a | 0.7884 | 0.0248 | 0.6613 | 0.0027 | 0.0038 | 0.0051 | 0.0039 | 0.30 |
| Ir a | 0.0385 | 0.8956 | 0.2906 | 0.0024 | 0.0031 | 0.0036 | 0.0030 | 0.24 |
| Ir a | 0.5610 | 0.0709 | 0.0715 | 0.0023 | 0.0025 | 0.0032 | 0.0027 | 0.21 |
| Ir a | 0.5238 | 0.5393 | 0.6822 | 0.0032 | 0.0039 | 0.0061 | 0.0044 | 0.35 |
| Ir a | 0.2989 | 0.5568 | 0.1074 | 0.0021 | 0.0025 | 0.0036 | 0.0027 | 0.22 |
| Pb a | 0.8351 | 0.7714 | 0.8214 | 0.0059 | 0.0079 | 0.0138 | 0.0092 | 0.73 |
| Pb a | 0.4407 | 0.8461 | 0.5332 | 0.0063 | 0.0071 | 0.0132 | 0.0089 | 0.70 |
| Pb a | 0.3585 | 0.1453 | 0.4007 | 0.0076 | 0.0125 | 0.0193 | 0.0132 | 1.04 |
| Pb a | 0.5463 | 0.2676 | 0.8567 | 0.0100 | 0.0151 | 0.0191 | 0.0147 | 1.16 |
| Pb a | 0.1838 | 0.3359 | 0.5603 | 0.0054 | 0.0063 | 0.0176 | 0.0097 | 0.77 |
| Pb a | 0.6231 | 0.6316 | 0.3827 | 0.0090 | 0.0096 | 0.0138 | 0.0108 | 0.85 |

| T (K) | Mean U of O | Mean U of Ga | Mean U of Ir | Mean U of Pb |
| --- | --- | --- | --- | --- |
| 0 | 0.0029 | 0.0014 | 0.0006 | 0.0013 |
| 100 | 0.0036 | 0.0021 | 0.0012 | 0.0039 |
| 200 | 0.0050 | 0.0035 | 0.0022 | 0.0074 |
| 300 | 0.0067 | 0.0050 | 0.0033 | 0.0111 |
| 400 | 0.0085 | 0.0065 | 0.0043 | 0.0147 |
| 600 | 0.0123 | 0.0096 | 0.0064 | 0.0221 |
| 900 | 0.0180 | 0.0144 | 0.0096 | 0.0331 |

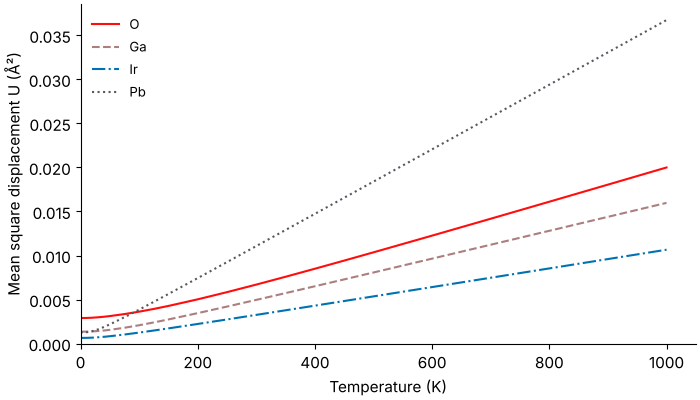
The harmonic mean square displacement along one direction in S77, averaged over directions and over each element's atoms. What remains at 0 K is zero-point motion.

#### The strongest X-ray line, worked through

For 0 2 −3, d = 3.1030 Å, so 2θ = 28.75° and sin θ/λ = 0.1611 per Å. Each element's sum is over its atoms in the calculated cell of 40, and holds their phases and thermal factors.

| Element | f (electrons) | Sum, real part | Imaginary part |
| --- | --- | --- | --- |
| O | 6.28 | −1.647 | −1.134 |
| Ga | 26.34 | −0.201 | 1.981 |
| Ir | 68.22 | 3.745 | −0.302 |
| Pb | 72.70 | 5.148 | 1.892 |

Adding f times each sum gives |F| = 635.1 electrons. The line's strength is |F|² times the number of equivalent reflections, 2, times the Lorentz and polarisation factor (1 + cos²2θ)/(sin²θ·cos θ) = 29.6. Neutrons have the same form without the factor 1 + cos²2θ.

#### Lines

From 2θ = 3.1° to 70°, 340 distinct reflections reach 1% of the strongest for X-rays or for neutrons. These are the 150 strongest. Reflections that overlap are listed apart.

| h k l | d (Å) | 2θ (°) | Equivalents | X-ray F (electrons) | X-ray strength (strongest = 100) | Neutron F (fm) | Neutron strength (strongest = 100) |
| --- | --- | --- | --- | --- | --- | --- | --- |
| 0 0 1 | 12.7798 | 6.91 | 2 | 27.0 | 3.3 | 19.3 | 27.3 |
| 0 1 1 | 10.2479 | 8.62 | 2 | 64.8 | 12.3 | 5.0 | 1.2 |
| 0 1 2 | 6.4051 | 13.81 | 2 | 69.5 | 5.5 | 11.4 | 2.4 |
| 0 2 1 | 6.1141 | 14.48 | 2 | 40.1 | 1.7 | 20.9 | 7.4 |
| 0 2 0 | 6.0129 | 14.72 | 2 | 47.8 | 2.3 | 35.9 | 21.1 |
| 0 2 2 | 5.1240 | 17.29 | 2 | 192.3 | 26.5 | 35.3 | 14.8 |
| 0 1 −2 | 5.1006 | 17.37 | 2 | 145.8 | 15.1 | 20.6 | 5.0 |
| 0 2 −1 | 4.9500 | 17.91 | 2 | 58.7 | 2.3 | 33.0 | 12.1 |
| 0 0 3 | 4.2599 | 20.84 | 2 | 134.4 | 8.8 | 17.3 | 2.5 |
| 0 2 3 | 4.0268 | 22.06 | 2 | 188.9 | 15.5 | 8.8 | 0.6 |
| 0 3 0 | 4.0086 | 22.16 | 2 | 112.6 | 5.4 | 15.5 | 1.8 |
| 0 3 2 | 3.9034 | 22.76 | 2 | 124.6 | 6.3 | 18.0 | 2.3 |
| 0 2 −2 | 3.8863 | 22.86 | 2 | 173.9 | 12.1 | 8.3 | 0.5 |
| 0 1 4 | 3.3183 | 26.85 | 2 | 149.3 | 6.4 | 14.6 | 1.1 |
| 0 2 4 | 3.2026 | 27.84 | 2 | 492.9 | 64.5 | 61.8 | 18.1 |
| 0 0 4 | 3.1949 | 27.90 | 2 | 442.0 | 51.6 | 69.6 | 22.9 |
| 1 1 1 | 3.1680 | 28.14 | 2 | 158.0 | 6.5 | 18.7 | 1.6 |
| 1 0 0 | 3.1670 | 28.15 | 2 | 157.7 | 6.5 | 17.2 | 1.4 |
| 0 4 1 | 3.1205 | 28.58 | 2 | 417.8 | 43.8 | 38.4 | 6.6 |
| 0 2 −3 | 3.1030 | 28.75 | 2 | 635.1 | 100.0 | 80.3 | 28.7 |
| 0 4 2 | 3.0571 | 29.19 | 2 | 496.3 | 59.1 | 57.5 | 14.3 |
| 1 1 2 | 3.0149 | 29.61 | 2 | 211.9 | 10.5 | 9.3 | 0.4 |
| 1 0 −1 | 3.0110 | 29.64 | 2 | 196.2 | 8.9 | 7.5 | 0.2 |
| 0 4 0 | 3.0064 | 29.69 | 2 | 392.7 | 35.7 | 65.0 | 17.7 |
| 1 0 2 | 2.9457 | 30.32 | 2 | 209.7 | 9.7 | 14.9 | 0.9 |
| 1 1 −1 | 2.9410 | 30.37 | 2 | 223.8 | 11.0 | 17.3 | 1.2 |
| 1 −1 1 | 2.9249 | 30.54 | 2 | 176.1 | 6.8 | 23.0 | 2.1 |
| 1 2 0 | 2.9218 | 30.57 | 2 | 191.6 | 8.0 | 24.6 | 2.4 |
| 0 3 4 | 2.9110 | 30.69 | 2 | 178.7 | 6.9 | 21.5 | 1.8 |
| 1 2 2 | 2.9035 | 30.77 | 2 | 166.8 | 6.0 | 19.3 | 1.5 |
| −1 1 1 | 2.9012 | 30.79 | 2 | 176.2 | 6.6 | 19.6 | 1.5 |
| 0 1 −4 | 2.8996 | 30.81 | 2 | 188.7 | 7.6 | 23.5 | 2.2 |
| 0 4 3 | 2.8449 | 31.42 | 2 | 310.4 | 19.7 | 63.2 | 15.0 |
| 0 4 −1 | 2.7648 | 32.35 | 2 | 447.6 | 38.5 | 58.0 | 12.0 |
| 1 1 3 | 2.7458 | 32.58 | 2 | 162.0 | 5.0 | 29.7 | 3.1 |
| 1 0 −2 | 2.7406 | 32.65 | 2 | 155.8 | 4.6 | 27.0 | 2.5 |
| 1 −1 2 | 2.7288 | 32.79 | 2 | 360.5 | 24.3 | 37.8 | 5.0 |
| 1 2 −1 | 2.7240 | 32.85 | 2 | 349.8 | 22.8 | 38.2 | 5.1 |
| 1 −2 0 | 2.6960 | 33.20 | 2 | 266.7 | 12.9 | 29.1 | 2.9 |
| 1 3 1 | 2.6948 | 33.22 | 2 | 288.3 | 15.1 | 32.2 | 3.5 |
| 1 2 3 | 2.6946 | 33.22 | 2 | 579.5 | 61.0 | 60.9 | 12.6 |
| −1 1 2 | 2.6906 | 33.27 | 2 | 587.2 | 62.4 | 61.7 | 12.9 |
| 1 3 2 | 2.6626 | 33.63 | 2 | 286.2 | 14.5 | 43.5 | 6.3 |
| −1 2 1 | 2.6617 | 33.64 | 2 | 303.1 | 16.2 | 47.1 | 7.4 |
| 1 0 3 | 2.6595 | 33.67 | 2 | 254.2 | 11.4 | 39.6 | 5.2 |
| 1 1 −2 | 2.6539 | 33.75 | 2 | 234.2 | 9.6 | 37.2 | 4.6 |
| 0 2 5 | 2.6209 | 34.18 | 2 | 397.8 | 27.0 | 58.9 | 11.2 |
| 1 −2 1 | 2.6148 | 34.27 | 2 | 258.1 | 11.3 | 36.3 | 4.2 |
| 1 3 0 | 2.6117 | 34.31 | 2 | 264.1 | 11.8 | 37.3 | 4.4 |
| 0 4 4 | 2.5620 | 35.00 | 2 | 351.1 | 20.0 | 37.8 | 4.4 |
| 0 0 5 | 2.5560 | 35.08 | 2 | 238.7 | 9.2 | 47.1 | 6.8 |
| 0 2 −4 | 2.5503 | 35.16 | 2 | 227.7 | 8.3 | 30.2 | 2.8 |
| 1 3 3 | 2.5266 | 35.50 | 2 | 186.6 | 5.5 | 42.8 | 5.5 |
| −1 2 2 | 2.5241 | 35.54 | 2 | 179.0 | 5.0 | 40.0 | 4.8 |
| 0 4 −2 | 2.4750 | 36.27 | 2 | 203.9 | 6.2 | 25.0 | 1.8 |
| 1 −2 2 | 2.4457 | 36.72 | 2 | 310.5 | 14.1 | 45.4 | 5.8 |
| 1 3 −1 | 2.4416 | 36.78 | 2 | 316.6 | 14.6 | 46.2 | 6.0 |
| 1 −3 0 | 2.3751 | 37.85 | 2 | 184.8 | 4.7 | 70.5 | 13.3 |
| 1 4 1 | 2.3737 | 37.87 | 2 | 189.1 | 4.9 | 71.9 | 13.8 |
| 1 0 4 | 2.3586 | 38.12 | 2 | 112.2 | 1.7 | 72.1 | 13.7 |
| 1 1 −3 | 2.3532 | 38.21 | 2 | 125.7 | 2.1 | 70.3 | 13.0 |
| 1 4 3 | 2.2979 | 39.17 | 2 | 242.5 | 7.4 | 84.3 | 17.8 |
| 1 −3 1 | 2.2974 | 39.18 | 2 | 312.2 | 12.3 | 70.1 | 12.3 |
| −1 3 2 | 2.2965 | 39.20 | 2 | 252.8 | 8.1 | 86.4 | 18.7 |
| 1 4 0 | 2.2948 | 39.23 | 2 | 300.8 | 11.4 | 69.2 | 12.0 |
| 0 4 5 | 2.2739 | 39.60 | 2 | 173.4 | 3.7 | 56.7 | 7.9 |
| 1 −2 3 | 2.2341 | 40.34 | 2 | 326.8 | 12.7 | 71.0 | 12.0 |
| 1 3 −2 | 2.2297 | 40.42 | 2 | 319.3 | 12.0 | 70.5 | 11.8 |
| 0 2 6 | 2.2038 | 40.92 | 2 | 84.0 | 0.8 | 71.4 | 11.8 |
| 0 4 −3 | 2.1930 | 41.13 | 2 | 141.6 | 2.3 | 91.6 | 19.3 |
| 1 4 4 | 2.1631 | 41.72 | 2 | 169.6 | 3.2 | 46.9 | 4.9 |
| 1 −3 2 | 2.1622 | 41.74 | 2 | 185.8 | 3.8 | 45.7 | 4.7 |
| 0 2 −5 | 2.1522 | 41.94 | 2 | 111.5 | 1.3 | 63.2 | 8.9 |
| 0 3 6 | 2.1350 | 42.30 | 2 | 34.8 | 0.1 | 62.7 | 8.6 |
| 1 0 5 | 2.0833 | 43.40 | 2 | 170.2 | 2.9 | 54.8 | 6.3 |
| 1 −4 0 | 2.0816 | 43.44 | 2 | 79.0 | 0.6 | 47.4 | 4.7 |
| 1 5 1 | 2.0802 | 43.47 | 2 | 93.0 | 0.9 | 48.5 | 4.9 |
| 1 1 −4 | 2.0787 | 43.50 | 2 | 180.6 | 3.3 | 56.2 | 6.6 |
| 0 6 3 | 2.0380 | 44.42 | 2 | 96.2 | 0.9 | 76.8 | 11.9 |
| 1 −2 4 | 2.0171 | 44.90 | 2 | 318.5 | 9.5 | 50.3 | 5.0 |
| 1 −4 1 | 2.0142 | 44.97 | 2 | 242.5 | 5.5 | 33.1 | 2.2 |
| 1 3 −3 | 2.0130 | 45.00 | 2 | 331.8 | 10.2 | 52.4 | 5.4 |
| 1 5 0 | 2.0120 | 45.02 | 2 | 244.6 | 5.5 | 31.8 | 2.0 |
| 1 4 5 | 1.9989 | 45.33 | 2 | 352.3 | 11.3 | 70.4 | 9.6 |
| −1 3 4 | 1.9962 | 45.40 | 2 | 369.5 | 12.4 | 73.1 | 10.4 |
| 1 2 6 | 1.9298 | 47.05 | 2 | 312.0 | 8.2 | 63.5 | 7.3 |
| −1 1 5 | 1.9260 | 47.15 | 2 | 309.9 | 8.0 | 63.1 | 7.2 |
| 1 −4 2 | 1.9089 | 47.60 | 2 | 194.2 | 3.1 | 57.8 | 6.0 |
| 1 5 −1 | 1.9063 | 47.67 | 2 | 175.2 | 2.5 | 54.4 | 5.3 |
| 0 6 −1 | 1.9030 | 47.76 | 2 | 259.6 | 5.5 | 46.6 | 3.8 |
| −1 5 1 | 1.8533 | 49.12 | 2 | 381.9 | 11.1 | 76.1 | 9.8 |
| 1 6 2 | 1.8527 | 49.13 | 2 | 365.3 | 10.1 | 73.3 | 9.1 |
| 1 0 6 | 1.8466 | 49.31 | 2 | 499.6 | 18.8 | 105.4 | 18.7 |
| 1 1 −5 | 1.8426 | 49.42 | 2 | 502.9 | 19.0 | 106.1 | 18.9 |
| 1 6 3 | 1.8369 | 49.59 | 2 | 239.5 | 4.3 | 55.7 | 5.2 |
| −1 5 2 | 1.8368 | 49.59 | 2 | 253.0 | 4.8 | 57.5 | 5.5 |
| 0 6 5 | 1.8364 | 49.60 | 2 | 444.2 | 14.7 | 85.6 | 12.2 |
| 1 6 1 | 1.8303 | 49.78 | 2 | 259.5 | 5.0 | 51.7 | 4.4 |
| 0 0 7 | 1.8257 | 49.91 | 2 | 451.4 | 14.9 | 97.6 | 15.7 |
| 0 4 7 | 1.7897 | 50.99 | 2 | 262.1 | 4.8 | 61.1 | 5.9 |
| 1 6 4 | 1.7855 | 51.11 | 2 | 241.6 | 4.1 | 57.8 | 5.3 |
| −1 5 3 | 1.7848 | 51.14 | 2 | 239.2 | 4.0 | 56.8 | 5.1 |
| 0 6 −2 | 1.7800 | 51.28 | 2 | 414.1 | 11.8 | 81.2 | 10.4 |
| 0 4 −5 | 1.7303 | 52.87 | 2 | 393.1 | 9.9 | 39.9 | 2.4 |
| 0 6 6 | 1.7080 | 53.62 | 2 | 243.6 | 3.7 | 62.3 | 5.7 |
| 1 6 5 | 1.7070 | 53.65 | 2 | 341.0 | 7.2 | 51.5 | 3.9 |
| −1 5 4 | 1.7058 | 53.69 | 2 | 323.9 | 6.5 | 49.2 | 3.5 |
| 0 5 7 | 1.6907 | 54.21 | 2 | 292.5 | 5.2 | 63.3 | 5.8 |
| 1 4 7 | 1.6663 | 55.07 | 2 | 363.7 | 7.8 | 58.9 | 4.9 |
| −1 3 6 | 1.6638 | 55.16 | 2 | 354.4 | 7.3 | 57.1 | 4.6 |
| 0 6 −3 | 1.6500 | 55.66 | 2 | 259.6 | 3.9 | 60.2 | 5.0 |
| 1 0 7 | 1.6476 | 55.75 | 2 | 284.2 | 4.6 | 60.1 | 5.0 |
| 1 1 −6 | 1.6443 | 55.87 | 2 | 269.7 | 4.1 | 58.0 | 4.6 |
| 1 −2 6 | 1.6366 | 56.15 | 2 | 265.8 | 4.0 | 84.1 | 9.6 |
| 1 3 −5 | 1.6335 | 56.27 | 2 | 248.0 | 3.4 | 80.7 | 8.8 |
| 0 2 −7 | 1.6289 | 56.45 | 2 | 328.7 | 6.0 | 66.1 | 5.9 |
| 1 7 4 | 1.6129 | 57.05 | 2 | 306.0 | 5.1 | 64.9 | 5.6 |
| −1 6 3 | 1.6126 | 57.07 | 2 | 292.9 | 4.6 | 63.4 | 5.3 |
| 2 1 1 | 1.6030 | 57.44 | 2 | 846.9 | 38.2 | 276.0 | 100.0 |
| 1 −5 3 | 1.5961 | 57.71 | 2 | 277.0 | 4.0 | 70.8 | 6.5 |
| 1 6 −2 | 1.5940 | 57.80 | 2 | 273.4 | 3.9 | 70.9 | 6.5 |
| 1 −6 1 | 1.5771 | 58.47 | 2 | 389.3 | 7.8 | 102.8 | 13.5 |
| 1 7 0 | 1.5757 | 58.53 | 2 | 401.3 | 8.2 | 105.0 | 14.1 |
| 0 8 2 | 1.5602 | 59.17 | 2 | 578.4 | 16.7 | 114.8 | 16.5 |
| 1 2 8 | 1.5487 | 59.66 | 2 | 355.1 | 6.2 | 97.3 | 11.7 |
| −1 1 7 | 1.5459 | 59.77 | 2 | 367.3 | 6.6 | 98.9 | 12.1 |
| 1 −4 5 | 1.5218 | 60.82 | 2 | 369.5 | 6.4 | 51.5 | 3.2 |
| 1 5 −4 | 1.5194 | 60.93 | 2 | 370.2 | 6.4 | 51.6 | 3.2 |
| 1 4 8 | 1.5189 | 60.95 | 2 | 332.9 | 5.2 | 67.0 | 5.4 |
| −1 3 7 | 1.5166 | 61.05 | 2 | 318.3 | 4.7 | 65.1 | 5.1 |
| 1 −6 2 | 1.5127 | 61.22 | 2 | 189.4 | 1.7 | 65.4 | 5.1 |
| 1 7 −1 | 1.5111 | 61.30 | 2 | 180.2 | 1.5 | 65.2 | 5.1 |
| 1 6 7 | 1.5093 | 61.38 | 2 | 357.7 | 5.9 | 134.1 | 21.3 |
| −1 5 6 | 1.5077 | 61.45 | 2 | 373.3 | 6.4 | 136.4 | 22.0 |
| 1 −2 7 | 1.4817 | 62.65 | 2 | 249.9 | 2.7 | 62.9 | 4.6 |
| 1 3 −6 | 1.4790 | 62.77 | 2 | 262.0 | 3.0 | 66.1 | 5.0 |
| 0 4 9 | 1.4433 | 64.51 | 2 | 336.3 | 4.7 | 67.5 | 5.0 |
| 2 3 5 | 1.4345 | 64.96 | 2 | 381.2 | 5.9 | 59.7 | 3.9 |
| 2 1 5 | 1.4341 | 64.98 | 2 | 331.2 | 4.4 | 66.3 | 4.8 |
| −2 1 3 | 1.4325 | 65.06 | 2 | 360.5 | 5.3 | 57.3 | 3.6 |
| 2 1 −3 | 1.4315 | 65.11 | 2 | 332.4 | 4.5 | 67.5 | 5.0 |
| 2 −1 4 | 1.4254 | 65.42 | 2 | 487.4 | 9.5 | 77.3 | 6.5 |
| 2 3 −2 | 1.4230 | 65.55 | 2 | 480.0 | 9.2 | 75.2 | 6.1 |
| 2 5 3 | 1.4198 | 65.71 | 2 | 402.6 | 6.4 | 58.5 | 3.7 |
| −2 3 1 | 1.4196 | 65.72 | 2 | 380.8 | 5.7 | 55.3 | 3.3 |
| 1 −7 1 | 1.4134 | 66.05 | 2 | 222.5 | 1.9 | 94.8 | 9.6 |
| 1 8 0 | 1.4123 | 66.11 | 2 | 209.6 | 1.7 | 92.5 | 9.1 |
| 1 −6 4 | 1.3562 | 69.22 | 2 | 314.6 | 3.5 | 67.4 | 4.6 |
| 1 −2 8 | 1.3485 | 69.67 | 2 | 294.2 | 3.0 | 88.4 | 7.8 |
| 1 3 −7 | 1.3462 | 69.81 | 2 | 301.7 | 3.2 | 89.7 | 8.0 |

### Limits

As a test, six supercells were drawn from the harmonic phonons' own distribution of displacements, with zero-point motion. This is the rms force that the harmonic constants miss in them, as a share of the whole, at the first of 100, 300 and 600 K where it passes 40%. The test's supercell is smaller than the phonons', and has harmonic constants of its own. A large share need not shift an element's mean frequency much.

| T (K) | All atoms of S77 | O | Ga | Ir | Pb |
| --- | --- | --- | --- | --- | --- |
| 600 | 33% | 32% | 32% | 23% | 58% |

Texture, absorption, anomalous scattering and diffuse scattering are left out. The neutron pattern is the nuclei's alone, with no magnetic lines. Neutrons are strongly absorbed by natural Ir, and that absorption is left out. With the force constants interpolated between the supercell's own wave vectors, S77 has imaginary modes down to 0.97i THz, which are left out of any sum that meets them. At q = (1/2, 1/2, 0) in the conventional cell's reciprocal axes, interpolation gives 0.97i THz, and a supercell that holds that wave vector gives 0.96i THz. So the structure may distort when cold, and values that hang on the lowest modes are unsure. For Pb in S77 58% of the rms force isn't harmonic at 600 K, so that element's motion is rough from there. No separate long-range electric term is added to the phonons, so the splitting of longitudinal from transverse optical modes is missing at Γ and rough near it.

## Local structure and the atoms' vibrations of polymorph S77

The phonons here are calculated in the learned interatomic potential that was used for the structure search.

Total scattering and X-ray absorption fine structure see distances between atoms, blurred by vibration. Neighbours tend to move together, so the blur is less than their separate motions would give. For two atoms joined by the unit vector d, the mean square relative displacement is σ² = d·U₁·d + d·U₂·d − 2⟨(d·u₁)(d·u₂)⟩, where U is an atom's own mean square displacement and the last term is summed over all the phonons with their phases.

### Polymorph S77

The phonons are the learned potential's, from a supercell of 3240 atoms and a mesh of 18×4×4 wave vectors. Distances are those of its static structure, with no thermal expansion.

#### Near contacts

Each row is a set of contacts that symmetry makes equal, in the first shell of its two elements. Two elements are listed if their shortest distance is within 1.25 times the larger of their nearest-neighbour distances. A shell ends at the widest gap in their distances that begins within 1.35 times the shortest. σ² is in Å². The last column is the share of the two atoms' separate motion at 300 K that their moving together removes.

| Pair | Length (Å) | In the primitive cell | σ² at 20 K | σ² at 100 K | σ² at 200 K | σ² at 300 K | σ² at 450 K | σ² at 600 K | Correlation |
| --- | --- | --- | --- | --- | --- | --- | --- | --- | --- |
| Ga–O | 1.839 | 1 | 0.0021 | 0.0021 | 0.0022 | 0.0025 | 0.0030 | 0.0037 | 72% |
| Ga–O | 1.848 | 2 | 0.0021 | 0.0021 | 0.0022 | 0.0025 | 0.0030 | 0.0037 | 70% |
| Ga–O | 1.853 | 1 | 0.0022 | 0.0022 | 0.0023 | 0.0026 | 0.0031 | 0.0038 | 74% |
| Ga–O | 1.856 | 1 | 0.0022 | 0.0022 | 0.0023 | 0.0026 | 0.0032 | 0.0039 | 73% |
| Ga–O | 1.858 | 1 | 0.0022 | 0.0023 | 0.0024 | 0.0027 | 0.0033 | 0.0040 | 77% |
| Ga–O | 1.869 | 1 | 0.0022 | 0.0023 | 0.0025 | 0.0029 | 0.0036 | 0.0045 | 70% |
| Ga–O | 1.874 | 1 | 0.0024 | 0.0024 | 0.0026 | 0.0029 | 0.0037 | 0.0045 | 73% |
| Ga–O | 1.878 | 1 | 0.0024 | 0.0024 | 0.0027 | 0.0031 | 0.0039 | 0.0049 | 72% |
| Ga–O | 1.884 | 1 | 0.0024 | 0.0025 | 0.0027 | 0.0031 | 0.0039 | 0.0049 | 72% |
| Ga–O | 1.889 | 2 | 0.0025 | 0.0026 | 0.0028 | 0.0033 | 0.0041 | 0.0052 | 67% |
| Ga–O | 1.959 | 1 | 0.0027 | 0.0028 | 0.0033 | 0.0040 | 0.0053 | 0.0067 | 62% |
| Ga–O | 1.967 | 2 | 0.0029 | 0.0031 | 0.0036 | 0.0043 | 0.0057 | 0.0073 | 60% |
| Ga–O | 2.018 | 1 | 0.0032 | 0.0034 | 0.0040 | 0.0050 | 0.0067 | 0.0086 | 46% |
| Ga–O | 2.037 | 1 | 0.0037 | 0.0039 | 0.0049 | 0.0062 | 0.0085 | 0.0110 | 47% |
| Ga–O | 2.153 | 1 | 0.0045 | 0.0053 | 0.0076 | 0.0103 | 0.0146 | 0.0191 | 18% |
| Ga–O | 2.182 | 1 | 0.0048 | 0.0058 | 0.0084 | 0.0115 | 0.0164 | 0.0215 | 13% |
| Ir–O | 1.904 | 1 | 0.0021 | 0.0022 | 0.0024 | 0.0027 | 0.0035 | 0.0043 | 72% |
| Ir–O | 1.926 | 1 | 0.0016 | 0.0016 | 0.0017 | 0.0019 | 0.0023 | 0.0027 | 66% |
| Ir–O | 1.963 | 1 | 0.0018 | 0.0018 | 0.0020 | 0.0022 | 0.0028 | 0.0034 | 70% |
| Ir–O | 1.969 | 1 | 0.0019 | 0.0020 | 0.0021 | 0.0023 | 0.0029 | 0.0035 | 74% |
| Ir–O | 1.969 | 1 | 0.0022 | 0.0022 | 0.0024 | 0.0027 | 0.0034 | 0.0042 | 69% |
| Ir–O | 1.970 | 1 | 0.0022 | 0.0022 | 0.0024 | 0.0027 | 0.0035 | 0.0043 | 71% |
| Ir–O | 1.972 | 1 | 0.0018 | 0.0018 | 0.0020 | 0.0022 | 0.0027 | 0.0033 | 62% |
| Ir–O | 1.980 | 1 | 0.0019 | 0.0019 | 0.0020 | 0.0023 | 0.0028 | 0.0034 | 61% |
| Ir–O | 1.981 | 2 | 0.0022 | 0.0023 | 0.0025 | 0.0028 | 0.0036 | 0.0045 | 68% |
| Ir–O | 1.988 | 1 | 0.0019 | 0.0019 | 0.0021 | 0.0023 | 0.0028 | 0.0035 | 61% |
| Ir–O | 1.990 | 1 | 0.0025 | 0.0025 | 0.0027 | 0.0032 | 0.0041 | 0.0052 | 70% |
| Ir–O | 1.991 | 1 | 0.0019 | 0.0019 | 0.0020 | 0.0023 | 0.0028 | 0.0035 | 61% |
| Ir–O | 1.991 | 1 | 0.0025 | 0.0025 | 0.0027 | 0.0032 | 0.0042 | 0.0052 | 71% |
| Ir–O | 1.994 | 1 | 0.0019 | 0.0019 | 0.0020 | 0.0023 | 0.0029 | 0.0035 | 60% |
| Ir–O | 2.001 | 2 | 0.0020 | 0.0020 | 0.0021 | 0.0024 | 0.0030 | 0.0037 | 62% |
| Ir–O | 2.003 | 1 | 0.0019 | 0.0019 | 0.0021 | 0.0023 | 0.0028 | 0.0034 | 64% |
| Ir–O | 2.013 | 1 | 0.0022 | 0.0022 | 0.0024 | 0.0027 | 0.0034 | 0.0042 | 63% |
| Ir–O | 2.014 | 1 | 0.0022 | 0.0022 | 0.0024 | 0.0027 | 0.0034 | 0.0042 | 64% |
| Ir–O | 2.021 | 1 | 0.0020 | 0.0021 | 0.0022 | 0.0025 | 0.0031 | 0.0037 | 64% |
| Ir–O | 2.022 | 1 | 0.0020 | 0.0021 | 0.0022 | 0.0025 | 0.0031 | 0.0038 | 64% |
| Ir–O | 2.023 | 2 | 0.0025 | 0.0025 | 0.0027 | 0.0032 | 0.0042 | 0.0052 | 68% |
| Ir–O | 2.025 | 1 | 0.0020 | 0.0020 | 0.0021 | 0.0024 | 0.0030 | 0.0037 | 61% |
| Ir–O | 2.030 | 1 | 0.0021 | 0.0021 | 0.0023 | 0.0026 | 0.0032 | 0.0039 | 65% |
| Ir–O | 2.030 | 1 | 0.0025 | 0.0026 | 0.0028 | 0.0033 | 0.0043 | 0.0054 | 71% |
| Ir–O | 2.031 | 1 | 0.0021 | 0.0021 | 0.0023 | 0.0026 | 0.0032 | 0.0040 | 65% |
| Ir–O | 2.043 | 1 | 0.0026 | 0.0027 | 0.0030 | 0.0036 | 0.0047 | 0.0060 | 68% |
| Ir–O | 2.058 | 1 | 0.0023 | 0.0023 | 0.0026 | 0.0030 | 0.0039 | 0.0049 | 66% |
| Ir–O | 2.062 | 1 | 0.0022 | 0.0023 | 0.0025 | 0.0029 | 0.0037 | 0.0046 | 70% |
| Ir–O | 2.070 | 1 | 0.0022 | 0.0023 | 0.0024 | 0.0028 | 0.0036 | 0.0044 | 62% |
| Ir–O | 2.071 | 1 | 0.0022 | 0.0023 | 0.0024 | 0.0028 | 0.0036 | 0.0044 | 61% |
| Ir–O | 2.076 | 1 | 0.0024 | 0.0024 | 0.0026 | 0.0030 | 0.0038 | 0.0047 | 60% |
| Ir–O | 2.083 | 1 | 0.0024 | 0.0024 | 0.0026 | 0.0030 | 0.0038 | 0.0048 | 59% |
| Ir–O | 2.087 | 1 | 0.0023 | 0.0024 | 0.0026 | 0.0031 | 0.0040 | 0.0050 | 66% |
| Pb–O | 2.195 | 1 | 0.0027 | 0.0028 | 0.0033 | 0.0041 | 0.0054 | 0.0069 | 74% |
| Pb–O | 2.196 | 1 | 0.0027 | 0.0028 | 0.0033 | 0.0041 | 0.0054 | 0.0069 | 73% |

Where a shell is narrow, a measurement sees its thermal σ² and the static variance of its lengths added together. By kind, and split at any gap of over 0.2 Å, these are:

| Pair | Contacts in the primitive cell | Mean length (Å) | Static variance (Å²) | Thermal σ² at 20 K (Å²) | At 300 K | Range of lengths (Å) | Range of σ² at 300 K |
| --- | --- | --- | --- | --- | --- | --- | --- |
| Ga–O | 19 | 1.930 | 0.0100 | 0.0027 | 0.0042 | 1.839 to 2.182 | 0.0025 to 0.0115 |
| Ir–O | 36 | 2.010 | 0.0017 | 0.0021 | 0.0027 | 1.904 to 2.087 | 0.0019 to 0.0036 |
| Pb–O | 2 | 2.196 | 0.0000 | 0.0027 | 0.0041 | 2.195 to 2.196 | 0.0041 to 0.0041 |

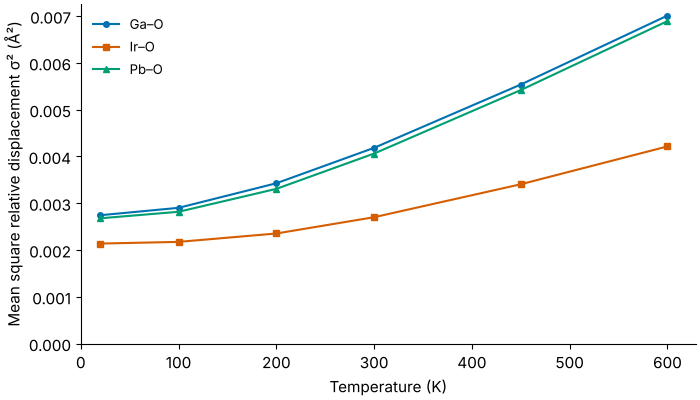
The mean σ² of each kind of near contact in S77. A stiff bond has a small value that rises slowly.

#### Pair distribution

Every pair within 13.5 Å adds a Gaussian of variance σ² at its distance. With ρᵢⱼ(r) the pairs of two elements per Å and per atom, each counted from both of its atoms, ρ the atoms per Å³ and w an element's weight, G(r) = Σ wᵢ·wⱼ·ρᵢⱼ(r)/(⟨w⟩²·r) − 4πr·ρ. Here ρ = 1/12.594. For X-rays w is taken as the atomic number, and for neutrons it is the natural element's scattering length in pymatgen's table. At 300 K, in 1/Å²:

| r (Å) | X-rays | neutrons |
| --- | --- | --- |
| 1.20 | −1.20 | −1.20 |
| 1.30 | −1.30 | −1.30 |
| 1.40 | −1.40 | −1.40 |
| 1.50 | −1.50 | −1.50 |
| 1.60 | −1.60 | −1.60 |
| 1.70 | −1.69 | −1.68 |
| 1.80 | −1.46 | −0.73 |
| 1.90 | −0.49 | 1.57 |
| 2.00 | 1.51 | 5.08 |
| 2.10 | −0.68 | 0.73 |
| 2.20 | −1.71 | −1.32 |
| 2.30 | −1.65 | −1.18 |
| 2.40 | −1.59 | −0.87 |
| 2.50 | −1.70 | −0.83 |
| 2.60 | −1.78 | −0.62 |
| 2.70 | −1.89 | −0.03 |
| 2.80 | −2.05 | 0.64 |
| 2.90 | −2.26 | 0.14 |
| 3.00 | −2.06 | −0.71 |
| 3.10 | 1.52 | 0.47 |
| 3.20 | 6.98 | 2.63 |
| 3.30 | 1.82 | 0.33 |
| 3.40 | 2.94 | 0.51 |
| 3.50 | 6.15 | 1.27 |
| 3.60 | 1.40 | −0.26 |
| 3.70 | 0.85 | 0.70 |
| 3.80 | 0.64 | 0.34 |
| 3.90 | −0.02 | −0.78 |
| 4.00 | 0.29 | −0.50 |
| 4.10 | 0.57 | −0.49 |
| 4.20 | −0.01 | −0.88 |
| 4.30 | −0.90 | −1.03 |
| 4.40 | −1.23 | −0.96 |
| 4.50 | −1.03 | −0.73 |
| 4.60 | −0.77 | −0.45 |
| 4.70 | −0.94 | −0.05 |
| 4.80 | −0.76 | 0.63 |
| 4.90 | −0.23 | 1.55 |
| 5.00 | −0.84 | 0.61 |
| 5.10 | −2.21 | −0.39 |
| 5.20 | −2.95 | −0.32 |
| 5.30 | −2.70 | 0.55 |
| 5.40 | −2.00 | 0.40 |
| 5.50 | −1.01 | −0.33 |
| 5.60 | 1.16 | 0.00 |
| 5.70 | 2.50 | 0.10 |
| 5.80 | 0.01 | −1.12 |
| 5.90 | 0.00 | −1.00 |
| 6.00 | 0.52 | −0.65 |
| 6.10 | 0.79 | −0.57 |
| 6.20 | 1.83 | 0.08 |
| 6.30 | 3.85 | 1.35 |
| 6.40 | 3.68 | 1.19 |
| 6.50 | 0.69 | 0.16 |
| 6.60 | −0.59 | 0.42 |
| 6.70 | −0.67 | 0.53 |
| 6.80 | −0.78 | 0.27 |
| 6.90 | −0.36 | 0.05 |
| 7.00 | 0.08 | −0.07 |
| 7.10 | 0.10 | 0.09 |
| 7.20 | 0.39 | 0.24 |
| 7.30 | 0.16 | 0.00 |
| 7.40 | −0.06 | −0.17 |
| 7.50 | −0.76 | −0.26 |
| 7.60 | −1.06 | −0.17 |
| 7.70 | −0.92 | −0.12 |
| 7.80 | −0.72 | −0.33 |
| 7.90 | −0.93 | −0.40 |
| 8.00 | −1.28 | 0.24 |

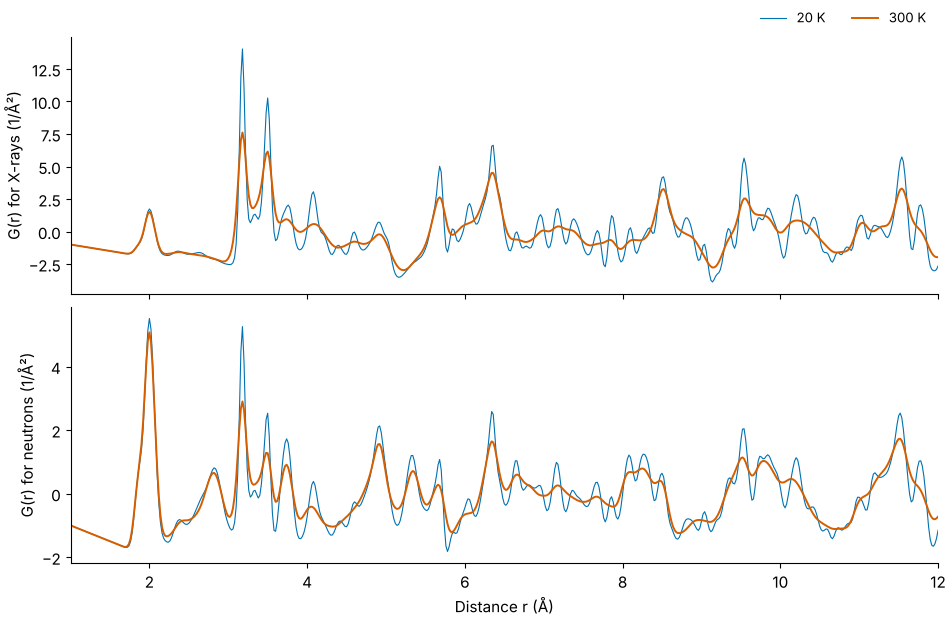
The reduced pair distribution function of S77 at 20 and 300 K, weighted for X-rays and for neutrons. The peaks' widths come from harmonic vibration alone, with no instrument's blur.

#### Kinetic energies and isotopes

An atom's kinetic energy K is half of its share of every mode's energy, and its mean force constant is its mass times its mean square angular frequency. K exceeds the classical 3kT/2 by an amount that, when hot, goes as the force constant over the mass, so among one element's sites the stiffest draws the heavy isotopes most. Modes too soft to count elsewhere are given their classical energy here. For a nominal isotope one unit heavier than the element's mean mass m, whether or not it has one, ln β = (K/kT − 3/2)/(m + 1), to first order in the mass. For the first site below at 300 K that is (52.509/25.852 − 1.5)/(16.00 + 1) = 31.24×10⁻³. Between two phases at equilibrium the difference of their 1000 ln β is the vibrational part of the fractionation, per thousand. In the heaviest elements the nucleus's size matters more.

| Element | Atoms | Nearest neighbour (Å) | K at 20 K (meV) | K at 300 K | K at 600 K | Force constant (N/m) | 1000 ln β at 300 K | At 600 K |
| --- | --- | --- | --- | --- | --- | --- | --- | --- |
| O | 1 | 1.981 | 39.260 | 52.509 | 84.909 | 191 | 31.24 | 8.37 |
| O | 1 | 1.874 | 40.920 | 53.252 | 85.321 | 202 | 32.94 | 8.83 |
| O | 1 | 1.878 | 45.969 | 56.320 | 87.045 | 248 | 39.92 | 10.80 |
| O | 1 | 1.972 | 50.703 | 60.324 | 89.518 | 316 | 49.03 | 13.61 |
| O | 1 | 1.884 | 41.898 | 54.374 | 86.040 | 222 | 35.49 | 9.65 |
| O | 1 | 1.970 | 36.252 | 50.240 | 83.615 | 157 | 26.08 | 6.89 |
| O | 1 | 2.023 | 39.289 | 51.914 | 84.522 | 181 | 29.89 | 7.93 |
| O | 1 | 1.967 | 41.593 | 53.654 | 85.540 | 208 | 33.85 | 9.08 |
| O | 1 | 1.926 | 52.479 | 61.673 | 90.347 | 339 | 52.10 | 14.55 |
| O | 1 | 1.963 | 49.572 | 59.351 | 88.900 | 299 | 46.81 | 12.91 |
| O | 1 | 2.013 | 43.492 | 54.451 | 85.943 | 218 | 35.67 | 9.54 |
| O | 1 | 2.037 | 33.255 | 48.412 | 82.607 | 130 | 21.92 | 5.75 |
| O | 1 | 1.990 | 37.644 | 51.149 | 84.115 | 170 | 28.15 | 7.46 |
| O | 1 | 1.858 | 43.318 | 54.758 | 86.172 | 225 | 36.36 | 9.80 |
| O | 1 | 2.018 | 43.400 | 54.228 | 85.796 | 214 | 35.16 | 9.38 |
| O | 1 | 1.848 | 47.529 | 58.429 | 88.419 | 286 | 44.72 | 12.36 |
| O | 1 | 1.869 | 47.908 | 58.044 | 88.119 | 278 | 43.84 | 12.02 |
| O | 1 | 1.904 | 34.699 | 49.921 | 83.501 | 154 | 25.36 | 6.76 |
| O | 1 | 2.030 | 36.130 | 50.206 | 83.586 | 156 | 26.00 | 6.86 |
| O | 1 | 1.853 | 46.533 | 57.367 | 87.743 | 268 | 42.30 | 11.59 |
| O | 1 | 1.839 | 46.128 | 57.176 | 87.665 | 266 | 41.86 | 11.50 |
| O | 1 | 1.959 | 47.110 | 57.256 | 87.610 | 263 | 42.05 | 11.44 |
| O | 1 | 1.889 | 40.597 | 53.192 | 85.314 | 202 | 32.80 | 8.83 |
| O | 1 | 1.969 | 35.245 | 49.711 | 83.327 | 149 | 24.88 | 6.57 |
| Ga | 1 | 1.874 | 20.115 | 42.912 | 79.695 | 239 | 2.26 | 0.59 |
| Ga | 1 | 1.839 | 23.296 | 44.474 | 80.566 | 340 | 3.12 | 0.82 |
| Ga | 1 | 1.853 | 22.511 | 44.334 | 80.492 | 331 | 3.04 | 0.80 |
| Ga | 1 | 1.884 | 22.444 | 43.926 | 80.241 | 301 | 2.82 | 0.73 |
| Ir | 1 | 1.969 | 19.328 | 42.896 | 79.714 | 670 | 0.82 | 0.22 |
| Ir | 1 | 1.970 | 17.651 | 42.487 | 79.489 | 598 | 0.74 | 0.19 |
| Ir | 1 | 1.963 | 18.900 | 42.865 | 79.696 | 663 | 0.82 | 0.21 |
| Ir | 1 | 1.972 | 18.761 | 42.666 | 79.589 | 630 | 0.78 | 0.20 |
| Ir | 1 | 1.904 | 17.016 | 42.308 | 79.394 | 568 | 0.71 | 0.18 |
| Ir | 1 | 1.926 | 19.108 | 42.853 | 79.693 | 663 | 0.82 | 0.21 |
| Pb | 1 | 2.195 | 8.540 | 39.695 | 78.026 | 156 | 0.17 | 0.04 |
| Pb | 1 | 2.364 | 8.117 | 39.456 | 77.898 | 113 | 0.13 | 0.03 |
| Pb | 1 | 2.475 | 6.836 | 39.300 | 77.819 | 86 | 0.10 | 0.02 |
| Pb | 1 | 2.312 | 6.989 | 39.323 | 77.831 | 91 | 0.10 | 0.03 |
| Pb | 1 | 2.336 | 8.292 | 39.528 | 77.935 | 125 | 0.14 | 0.04 |
| Pb | 1 | 2.299 | 7.448 | 39.385 | 77.863 | 101 | 0.11 | 0.03 |

### Limits

As a test, six supercells were drawn from the harmonic phonons' own distribution of displacements, with zero-point motion. This is the rms force that the harmonic constants miss in them, as a share of the whole, at the first of 100, 300 and 600 K where it passes 40%. The test's supercell is smaller than the phonons', and has harmonic constants of its own. A large share need not shift an element's mean frequency much.

| T (K) | All atoms of S77 | O | Ga | Ir | Pb |
| --- | --- | --- | --- | --- | --- |
| 600 | 33% | 32% | 32% | 23% | 58% |

The motion is harmonic, so the peaks are symmetric. These values have no error bar of their own. With the force constants interpolated between the supercell's own wave vectors, S77 has imaginary modes down to 0.97i THz, which are left out of any sum that meets them. At q = (1/2, 1/2, 0) in the conventional cell's reciprocal axes, interpolation gives 0.97i THz, and a supercell that holds that wave vector gives 0.96i THz. So the structure may distort when cold, and values that hang on the lowest modes are unsure. The potential has no spins, so magnetic order, its heat capacity and its coupling to the lattice are left out. For Pb in S77 58% of the rms force isn't harmonic at 600 K, so that element's motion is rough from there. No separate long-range electric term is added to the phonons, so the splitting of longitudinal from transverse optical modes is missing at Γ and rough near it. Neutrons are strongly absorbed by natural Ir, and that absorption is left out.

## Optical properties of Ga2Ir3Pb3O12 in polymorph S77

It is one ordered structure, in space group P1.

#### Set-up

The cell has 40 atoms, and these vectors in Å, which fix the axes x, y and z and all fractional coordinates: a₁ = (3.2002, 0.0017, -0.0004); a₂ = (1.5840, 12.4530, 0.0154); a₃ = (1.5958, 3.6284, 12.7150). The ground state is that of r²SCAN+rVV10 in VASP, at 600 eV on an 11×3×3 mesh, with 394 valence electrons. No Hubbard U is added. The spins were started as in the relaxation, but didn't keep to that. In μB, within spheres, the atoms that began with a moment ended with these: Ir +0.07, +0.35, +0.55, -0.01. No other start was run here, so this need not be the lowest state.

```
       N       E                     dE             d eps       ncg     rms          rms(c)
DAV:   1     0.106980457270E+05    0.10698E+05   -0.18754E+05 57632   0.300E+03
DAV:   2     0.223095459924E+04   -0.84671E+04   -0.79685E+04 57944   0.124E+03
DAV:   3    -0.458026010749E+03   -0.26890E+04   -0.25397E+04 59900   0.679E+02
DAV:   4    -0.103065947959E+04   -0.57263E+03   -0.54188E+03 83668   0.357E+02
DAV:   5    -0.108868596768E+04   -0.58026E+02   -0.53526E+02 86352   0.115E+02
DAV:   6    -0.109475671964E+04   -0.60708E+01   -0.55441E+01 88920   0.304E+01    0.143E+02
DAV:   7    -0.885004786210E+03    0.20975E+03   -0.12363E+02 77848   0.463E+01    0.107E+02
DAV:   8    -0.882861409270E+03    0.21434E+01   -0.88313E+01 89536   0.331E+01    0.787E+01
DAV:   9    -0.883381644631E+03   -0.52024E+00   -0.34256E+01 82000   0.164E+01    0.558E+01
DAV:  10    -0.882754366073E+03    0.62728E+00   -0.10665E+01 80440   0.120E+01    0.242E+01
DAV:  11    -0.882133174452E+03    0.62119E+00   -0.14775E+01 83408   0.903E+00    0.128E+01
DAV:  12    -0.881702971454E+03    0.43020E+00   -0.30394E+00 85680   0.578E+00    0.823E+00
DAV:  13    -0.881659008755E+03    0.43963E-01   -0.19543E+00 84352   0.325E+00    0.655E+00
DAV:  14    -0.881638559181E+03    0.20450E-01   -0.36444E-01 77816   0.192E+00    0.413E+00
DAV:  15    -0.881658276073E+03   -0.19717E-01   -0.19473E-01 83904   0.119E+00    0.257E+00
DAV:  16    -0.881676654629E+03   -0.18379E-01   -0.67700E-02 80968   0.780E-01    0.193E+00
DAV:  17    -0.881688812522E+03   -0.12158E-01   -0.48832E-02 80640   0.589E-01    0.143E+00
DAV:  18    -0.881695244004E+03   -0.64315E-02   -0.30762E-02 81160   0.531E-01    0.996E-01
DAV:  19    -0.881696905470E+03   -0.16615E-02   -0.15976E-02 83608   0.317E-01    0.853E-01
DAV:  20    -0.881699338128E+03   -0.24327E-02   -0.78789E-03 74616   0.241E-01    0.802E-01
DAV:  21    -0.881701176049E+03   -0.18379E-02   -0.48162E-03 76176   0.130E-01    0.786E-01
DAV:  22    -0.881693311281E+03    0.78648E-02   -0.38108E-02 61336   0.323E-01    0.946E-01
DAV:  23    -0.881697719850E+03   -0.44086E-02   -0.10139E-02 64776   0.180E-01    0.100E+00
DAV:  24    -0.881697502054E+03    0.21780E-03   -0.26938E-03 68440   0.201E-01    0.798E-01
DAV:  25    -0.881686672665E+03    0.10829E-01   -0.11607E-01 64288   0.430E-01    0.741E-01
DAV:  26    -0.881692014553E+03   -0.53419E-02   -0.10014E-02 63440   0.216E-01    0.760E-01
DAV:  27    -0.881691844997E+03    0.16956E-03   -0.45327E-04 65992   0.657E-02    0.697E-01
DAV:  28    -0.881691950293E+03   -0.10530E-03   -0.48456E-05 44448   0.243E-02    0.706E-01
DAV:  29    -0.881691823172E+03    0.12712E-03   -0.63600E-05 41112   0.253E-02    0.767E-01
DAV:  30    -0.881691909255E+03   -0.86083E-04   -0.19123E-02 66384   0.231E-01    0.417E-01
DAV:  31    -0.881692171964E+03   -0.26271E-03   -0.86733E-04 62048   0.826E-02    0.370E-01
DAV:  32    -0.881692376264E+03   -0.20430E-03   -0.10319E-03 68248   0.627E-02    0.361E-01
DAV:  33    -0.881692375438E+03    0.82632E-06   -0.69634E-05 52976   0.267E-02
   1 F= -.88169238E+03 E0= -.88167043E+03  d E =-.438988E-01  mag=     2.7331
```

Its density was then held while many empty bands were found on other meshes. ε₂ is the sum of the squared dipoles of all the vertical transitions at each energy, broadened by Gaussians of 0.2 eV, and ε₁ follows from it by the Kramers–Kronig relation. This treats electrons and holes as independent, so it has no excitons, no local fields and no transitions that need a phonon. These are the optical run's main settings.

```
ENCUT = 600
NBANDS = 350
ISMEAR = 0
SIGMA = 0.2
ISPIN = 2
METAGGA = R2SCAN
LUSE_VDW = True
BPARAM = 11.95
CPARAM = 0.0093
ICHARG = 11
LOPTICS = True
OMEGAMAX = 120
NEDOS = 12001
CSHIFT = 0.01
```

#### Convergence

Bands cross the Fermi level, so there is no gap, and the free electrons screen light with a plasma energy ωp, which their velocities at the Fermi level set. A run is complete up to its top band's lowest level, measured from the Fermi level, and VASP rounds the number of bands up to suit its processors.

On the 3×2×2 mesh VASP gives this tensor of ωp², in eV²:

```
 plasma frequency squared (from intraband transitions)
       3.100       0.014      -0.017
       0.014       0.102       0.032
      -0.017       0.032       0.071
```

On the 4×2×2 mesh VASP gives this tensor of ωp², in eV²:

```
 plasma frequency squared (from intraband transitions)
       0.761      -0.017      -0.029
      -0.017       0.058       0.025
      -0.029       0.025       0.077
```

On the 5×2×2 mesh VASP gives this tensor of ωp², in eV²:

```
 plasma frequency squared (from intraband transitions)
       1.923       0.027       0.014
       0.027       0.052       0.011
       0.014       0.011       0.041
```

| Mesh | Distinct points | Bands | Complete to (eV) | ωp² along x (eV²) | Along y | Along z |
| --- | --- | --- | --- | --- | --- | --- |
| 3×2×2 | 8 | 352 | 22.27 | 3.10 | 0.10 | 0.07 |
| 4×2×2 | 12 | 352 | 22.23 | 0.76 | 0.06 | 0.08 |
| 5×2×2 | 12 | 352 | 22.24 | 1.92 | 0.05 | 0.04 |

A metal's sums are rough, so the meshes are averaged. The free electrons add −ωp² / (ω (ω + iγ)) to the tensor, with an assumed damping γ of 0.1 eV. VASP's mean ωp² is 0.687 eV², whose root is 0.83 eV. That is rough, and its filling is smeared by 0.2 eV. The calculation of the carriers, which interpolates the bands to a far denser mesh, gave principal plasma energies of 0.149, 0.204 and 0.996 eV. Those are used from here on, along their own axes: 0.149 eV along (0.00, 0.85, -0.52), 0.204 eV along (0.00, 0.52, 0.85) and 0.996 eV along (1.00, 0.00, 0.00).

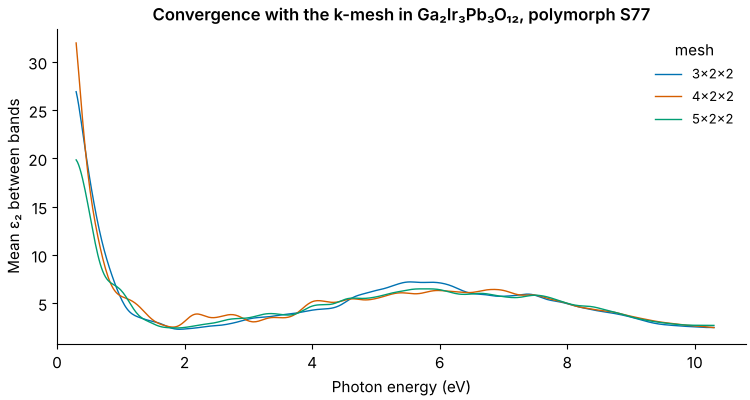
The mean ε₂ of transitions between bands on each k-mesh, as calculated, with no shift and no further smoothing.

#### The spectrum

 These are rows of VASP's imaginary part, every 0.1 eV and then every 0.5, on the 5×2×2 mesh, which has only the transitions between bands.

```
  frequency dependent IMAGINARY DIELECTRIC FUNCTION (independent particle, no local field effects) density-density
     E(ev)      X         Y         Z
    0.100000   18.330074    8.353052    9.002378
    0.200000   27.026239   13.506007   15.479407
    0.300000   25.096695   16.039383   18.451895
    0.400000   18.647453   17.100024   18.022665
    0.500000   12.875023   16.012020   15.157886
    0.600000    9.011369   12.911660   11.697989
    0.700000    6.827000    9.877983    9.158500
    0.800000    6.007469    8.357907    7.750747
    0.900000    5.873929    7.991972    6.797596
    1.000000    5.543209    7.795308    5.788429
    1.100000    4.697503    6.953945    4.805544
    1.200000    3.814895    5.344881    4.124702
    1.300000    3.384201    3.791586    3.747969
    1.400000    3.285737    2.952869    3.420443
    1.500000    3.146171    2.629040    2.944804
    1.600000    2.948440    2.511282    2.440807
    1.700000    2.803098    2.535302    2.159905
    1.800000    2.585126    2.654001    2.132671
    1.900000    2.275520    2.853845    2.223829
    2.000000    2.080420    3.093479    2.329588
    2.100000    2.107322    3.271957    2.410723
    2.200000    2.287655    3.371849    2.478564
    2.300000    2.481761    3.414531    2.563163
    2.400000    2.592019    3.413162    2.712163
    2.500000    2.658092    3.415660    2.998777
    2.600000    2.795752    3.424106    3.363247
    2.700000    3.077271    3.361088    3.584718
    2.800000    3.450198    3.202439    3.579157
    2.900000    3.771246    3.036961    3.506838
    3.000000    4.017351    2.982383    3.501011
    3.100000    4.289861    3.094980    3.535013
    3.200000    4.569494    3.323628    3.546459
    3.300000    4.724199    3.568537    3.480092
    3.400000    4.671449    3.773406    3.335613
    3.500000    4.456897    3.893226    3.212356
    3.600000    4.264716    3.898657    3.200540
    3.700000    4.281029    3.889345    3.326131
    3.800000    4.536750    4.056952    3.582026
    3.900000    4.885307    4.448894    3.899629
    4.000000    5.127116    4.837625    4.169426
    4.100000    5.216604    4.928814    4.370717
    4.200000    5.319408    4.677200    4.556304
    4.300000    5.681356    4.336196    4.698229
    4.400000    6.374955    4.192035    4.753094
    4.500000    7.077730    4.267195    4.784547
    4.600000    7.359889    4.403239    4.826745
    4.700000    7.216845    4.542165    4.831930
    4.800000    6.979909    4.727994    4.812213
    4.900000    6.886734    4.948502    4.824332
    5.000000    6.983615    5.137814    4.863580
    5.100000    7.239689    5.289366    4.904869
    5.200000    7.599175    5.409074    4.946420
    5.300000    7.939663    5.472683    4.994051
    5.400000    8.176249    5.526482    5.066169
    5.500000    8.342210    5.619925    5.175702
    5.600000    8.412903    5.671364    5.328244
    5.700000    8.356132    5.593389    5.538091
    5.800000    8.269364    5.449887    5.770317
    5.900000    8.196474    5.341246    5.918526
    6.000000    8.080337    5.240787    5.915418
    6.100000    7.923545    5.056809    5.801966
    6.200000    7.775432    4.818363    5.663537
    6.300000    7.618805    4.705112    5.557922
    6.400000    7.404588    4.849858    5.525922
    6.500000    7.143501    5.162619    5.606158
    6.600000    6.872989    5.419182    5.781260
    6.700000    6.584220    5.499962    5.952437
    6.800000    6.265358    5.448602    6.037052
    6.900000    5.962466    5.370864    6.046777
    7.000000    5.703006    5.369214    5.997369
    7.100000    5.470958    5.482794    5.891186
    7.200000    5.298828    5.660832    5.827283
    7.300000    5.243723    5.844514    5.908799
    7.400000    5.281156    6.016532    6.044260
    7.500000    5.309199    6.161540    6.038062
    7.600000    5.259102    6.228125    5.862682
    7.700000    5.130727    6.148397    5.644432
    7.800000    4.933081    5.920507    5.462623
    7.900000    4.703874    5.629122    5.309271
    8.000000    4.540536    5.357087    5.121272
    8.100000    4.497756    5.156319    4.869621
    8.200000    4.518584    5.070122    4.651612
    8.300000    4.511232    5.060353    4.551631
    8.400000    4.424128    5.010614    4.482410
    8.500000    4.253180    4.890529    4.335003
    8.600000    4.033741    4.761538    4.158673
    8.700000    3.836795    4.602307    4.021588
    8.800000    3.723738    4.338438    3.874503
    8.900000    3.668340    4.027805    3.666199
    9.000000    3.583582    3.801054    3.420181
    9.100000    3.432379    3.686826    3.188957
    9.200000    3.261515    3.613521    3.010600
    9.300000    3.143901    3.504968    2.877209
    9.400000    3.096838    3.361269    2.752434
    9.500000    3.077438    3.239247    2.622627
    9.600000    3.048957    3.148964    2.506516
    9.700000    2.997559    3.060684    2.431307
    9.800000    2.933498    2.977642    2.405166
    9.900000    2.889332    2.915070    2.413007
   10.000000    2.886611    2.862107    2.429517
   10.100000    2.939761    2.798754    2.422068
   10.200000    3.055020    2.728642    2.369331
   10.300000    3.167755    2.689237    2.282875
   10.500000    2.996527    2.741986    2.153031
   11.000000    2.293653    2.429214    2.142652
   11.500000    2.276956    2.649365    2.278534
   12.000000    2.328060    2.646466    2.187141
   12.500000    1.962752    2.651778    2.317119
   13.000000    1.837849    2.447673    2.486073
   13.500000    1.842650    2.319698    2.293511
   14.000000    1.867340    2.055942    2.145873
   14.500000    1.818598    1.970827    2.101904
   15.000000    1.970534    1.897939    2.115532
   15.500000    1.995682    1.845801    1.891600
   16.000000    1.953897    1.758915    1.835890
   16.500000    1.827029    1.648327    1.809151
   17.000000    1.618870    1.588022    1.728629
   17.500000    1.426999    1.497595    1.567055
   18.000000    1.400850    1.397232    1.490941
   18.500000    1.516267    1.312190    1.497541
   19.000000    1.479041    1.300655    1.554115
   19.500000    1.437860    1.225914    1.492123
   20.000000    1.322209    1.236982    1.384143
   20.500000    1.171430    1.138354    1.240987
   21.000000    1.115127    1.107181    1.270657
   21.500000    1.086958    1.032829    1.206565
   22.000000    1.085188    1.079484    1.203468
```

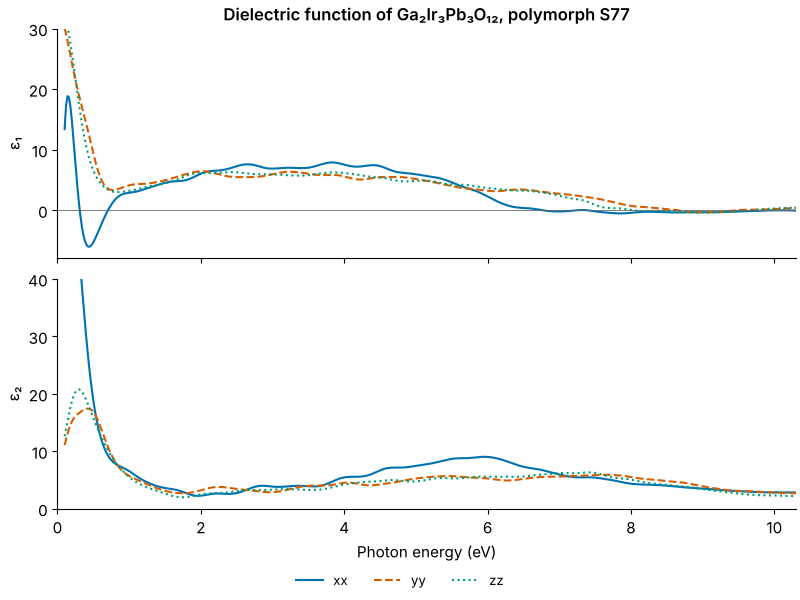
The real (top) and imaginary (bottom) diagonal parts of the dielectric tensor from independent transitions in r²SCAN+rVV10, with the free electrons' term. It is drawn from 0.1 eV, with the scales cut.

The table gives the tensor that results, in the axes above, each value as a mean over 0.02 eV. The complex index is n + ik = √ε, the absorption coefficient is α = 4πk/λ, and the reflectance face on is |(√ε − 1)/(√ε + 1)|². In the table n, k and α are those of the mean of the tensor's diagonal, and R is the mean over its three principal polarisations.

| Energy (eV) | ε₁ xx | ε₁ yy | ε₁ zz | ε₂ xx | ε₂ yy | ε₂ zz | n | k | α (1/µm) | R (%) |
| --- | --- | --- | --- | --- | --- | --- | --- | --- | --- | --- |
| 0.2 | 14.98 | 24.40 | 25.99 | 57.26 | 15.15 | 18.64 | 5.439 | 2.790 | 5.66 | 55.2 |
| 0.3 | 1.20 | 19.04 | 17.52 | 44.83 | 16.65 | 20.78 | 4.624 | 2.965 | 9.02 | 54.1 |
| 0.4 | -5.57 | 14.39 | 10.63 | 30.03 | 17.38 | 19.00 | 3.844 | 2.879 | 11.67 | 52.6 |
| 0.5 | -5.28 | 9.43 | 6.59 | 18.90 | 16.87 | 15.77 | 3.250 | 2.643 | 13.39 | 49.8 |
| 0.6 | -2.64 | 5.41 | 4.51 | 12.57 | 14.25 | 12.80 | 2.816 | 2.345 | 14.26 | 45.2 |
| 0.7 | -0.09 | 3.61 | 3.44 | 9.37 | 10.89 | 10.32 | 2.527 | 2.017 | 14.31 | 39.4 |
| 0.8 | 1.72 | 3.39 | 3.03 | 7.90 | 8.29 | 8.27 | 2.378 | 1.714 | 13.90 | 33.9 |
| 0.9 | 2.63 | 3.74 | 3.05 | 7.22 | 6.65 | 6.70 | 2.311 | 1.484 | 13.53 | 29.8 |
| 1.0 | 2.89 | 4.14 | 3.21 | 6.55 | 5.70 | 5.54 | 2.264 | 1.309 | 13.27 | 26.9 |
| 1.1 | 3.09 | 4.32 | 3.45 | 5.70 | 5.12 | 4.63 | 2.227 | 1.156 | 12.89 | 24.3 |
| 1.2 | 3.44 | 4.36 | 3.75 | 4.92 | 4.56 | 3.96 | 2.209 | 1.014 | 12.33 | 22.0 |
| 1.3 | 3.83 | 4.48 | 4.01 | 4.34 | 3.99 | 3.48 | 2.213 | 0.889 | 11.71 | 20.4 |
| 1.4 | 4.21 | 4.69 | 4.21 | 3.90 | 3.51 | 3.06 | 2.232 | 0.782 | 11.09 | 19.3 |
| 1.5 | 4.56 | 4.95 | 4.43 | 3.61 | 3.12 | 2.64 | 2.263 | 0.689 | 10.48 | 18.6 |
| 1.6 | 4.77 | 5.29 | 4.77 | 3.42 | 2.84 | 2.25 | 2.307 | 0.615 | 9.97 | 18.5 |
| 1.7 | 4.84 | 5.66 | 5.23 | 3.15 | 2.71 | 2.01 | 2.356 | 0.557 | 9.60 | 18.7 |
| 1.8 | 5.02 | 6.00 | 5.71 | 2.70 | 2.72 | 2.02 | 2.417 | 0.513 | 9.36 | 19.1 |
| 1.9 | 5.49 | 6.31 | 6.05 | 2.31 | 2.89 | 2.23 | 2.489 | 0.498 | 9.59 | 19.8 |
| 2.0 | 6.07 | 6.46 | 6.16 | 2.27 | 3.21 | 2.50 | 2.550 | 0.521 | 10.57 | 20.8 |
| 2.1 | 6.43 | 6.38 | 6.14 | 2.48 | 3.56 | 2.65 | 2.575 | 0.562 | 11.96 | 21.4 |
| 2.2 | 6.54 | 6.11 | 6.14 | 2.64 | 3.77 | 2.68 | 2.571 | 0.589 | 13.14 | 21.6 |
| 2.3 | 6.65 | 5.79 | 6.23 | 2.61 | 3.77 | 2.73 | 2.564 | 0.593 | 13.82 | 21.5 |
| 2.4 | 6.92 | 5.57 | 6.31 | 2.58 | 3.62 | 2.89 | 2.572 | 0.589 | 14.33 | 21.6 |
| 2.5 | 7.29 | 5.49 | 6.29 | 2.73 | 3.44 | 3.09 | 2.591 | 0.596 | 15.10 | 21.9 |
| 2.6 | 7.56 | 5.48 | 6.16 | 3.11 | 3.30 | 3.24 | 2.605 | 0.618 | 16.27 | 22.1 |
| 2.7 | 7.57 | 5.49 | 6.02 | 3.60 | 3.18 | 3.27 | 2.603 | 0.643 | 17.60 | 22.2 |
| 2.8 | 7.31 | 5.55 | 5.96 | 3.94 | 3.03 | 3.24 | 2.589 | 0.657 | 18.65 | 22.1 |
| 2.9 | 6.99 | 5.70 | 5.97 | 3.98 | 2.90 | 3.25 | 2.579 | 0.655 | 19.26 | 22.0 |
| 3.0 | 6.88 | 5.95 | 5.96 | 3.85 | 2.88 | 3.33 | 2.585 | 0.649 | 19.72 | 22.1 |
| 3.1 | 6.96 | 6.20 | 5.89 | 3.80 | 3.02 | 3.39 | 2.603 | 0.654 | 20.55 | 22.3 |
| 3.2 | 7.03 | 6.35 | 5.81 | 3.89 | 3.29 | 3.42 | 2.617 | 0.675 | 21.89 | 22.7 |
| 3.3 | 7.01 | 6.34 | 5.74 | 3.98 | 3.60 | 3.39 | 2.618 | 0.698 | 23.36 | 22.8 |
| 3.4 | 6.97 | 6.22 | 5.73 | 3.98 | 3.84 | 3.33 | 2.610 | 0.712 | 24.53 | 22.9 |
| 3.5 | 7.04 | 6.05 | 5.81 | 3.90 | 3.98 | 3.27 | 2.609 | 0.713 | 25.28 | 22.9 |
| 3.6 | 7.30 | 5.89 | 5.96 | 3.88 | 4.03 | 3.28 | 2.624 | 0.710 | 25.92 | 23.0 |
| 3.7 | 7.65 | 5.83 | 6.13 | 4.08 | 4.03 | 3.41 | 2.657 | 0.722 | 27.08 | 23.5 |
| 3.8 | 7.89 | 5.85 | 6.25 | 4.54 | 4.10 | 3.64 | 2.691 | 0.761 | 29.31 | 24.2 |
| 3.9 | 7.83 | 5.82 | 6.26 | 5.09 | 4.31 | 3.93 | 2.704 | 0.822 | 32.48 | 24.8 |
| 4.0 | 7.55 | 5.60 | 6.17 | 5.46 | 4.51 | 4.19 | 2.685 | 0.879 | 35.64 | 25.1 |
| 4.1 | 7.28 | 5.28 | 6.02 | 5.56 | 4.52 | 4.41 | 2.650 | 0.911 | 37.87 | 25.0 |
| 4.2 | 7.22 | 5.09 | 5.85 | 5.57 | 4.32 | 4.58 | 2.626 | 0.918 | 39.10 | 24.8 |
| 4.3 | 7.35 | 5.15 | 5.65 | 5.71 | 4.11 | 4.68 | 2.626 | 0.921 | 40.12 | 24.8 |
| 4.4 | 7.46 | 5.34 | 5.50 | 6.12 | 4.09 | 4.72 | 2.643 | 0.941 | 41.97 | 25.1 |
| 4.5 | 7.30 | 5.47 | 5.41 | 6.67 | 4.23 | 4.81 | 2.653 | 0.987 | 45.03 | 25.7 |
| 4.6 | 6.87 | 5.51 | 5.24 | 7.06 | 4.42 | 4.96 | 2.637 | 1.039 | 48.44 | 26.1 |
| 4.7 | 6.44 | 5.51 | 4.97 | 7.16 | 4.60 | 4.99 | 2.605 | 1.071 | 51.02 | 26.1 |
| 4.8 | 6.22 | 5.48 | 4.80 | 7.16 | 4.82 | 4.86 | 2.584 | 1.086 | 52.84 | 26.1 |
| 4.9 | 6.11 | 5.37 | 4.79 | 7.27 | 5.07 | 4.75 | 2.577 | 1.105 | 54.89 | 26.3 |
| 5.0 | 5.95 | 5.17 | 4.87 | 7.46 | 5.27 | 4.76 | 2.572 | 1.133 | 57.41 | 26.5 |
| 5.1 | 5.77 | 4.98 | 4.93 | 7.64 | 5.41 | 4.91 | 2.566 | 1.166 | 60.30 | 26.9 |
| 5.2 | 5.59 | 4.76 | 4.86 | 7.85 | 5.53 | 5.14 | 2.555 | 1.208 | 63.67 | 27.3 |
| 5.3 | 5.38 | 4.52 | 4.64 | 8.12 | 5.63 | 5.32 | 2.534 | 1.254 | 67.35 | 27.7 |
| 5.4 | 5.07 | 4.27 | 4.40 | 8.43 | 5.67 | 5.34 | 2.502 | 1.295 | 70.90 | 27.9 |
| 5.5 | 4.62 | 4.01 | 4.27 | 8.68 | 5.67 | 5.28 | 2.463 | 1.329 | 74.07 | 28.1 |
| 5.6 | 4.13 | 3.77 | 4.25 | 8.78 | 5.59 | 5.29 | 2.424 | 1.352 | 76.74 | 28.1 |
| 5.7 | 3.72 | 3.62 | 4.20 | 8.80 | 5.48 | 5.40 | 2.393 | 1.371 | 79.23 | 28.2 |
| 5.8 | 3.36 | 3.51 | 4.05 | 8.89 | 5.41 | 5.54 | 2.365 | 1.398 | 82.20 | 28.5 |
| 5.9 | 2.88 | 3.37 | 3.84 | 9.01 | 5.36 | 5.59 | 2.326 | 1.430 | 85.52 | 28.7 |
| 6.0 | 2.28 | 3.23 | 3.68 | 9.02 | 5.26 | 5.58 | 2.276 | 1.454 | 88.42 | 28.8 |
| 6.1 | 1.67 | 3.16 | 3.57 | 8.85 | 5.10 | 5.58 | 2.223 | 1.464 | 90.50 | 28.8 |
| 6.2 | 1.14 | 3.20 | 3.44 | 8.53 | 4.95 | 5.59 | 2.176 | 1.461 | 91.83 | 28.8 |
| 6.3 | 0.74 | 3.34 | 3.32 | 8.12 | 4.92 | 5.58 | 2.138 | 1.451 | 92.65 | 28.7 |
| 6.4 | 0.49 | 3.44 | 3.27 | 7.67 | 5.03 | 5.55 | 2.114 | 1.439 | 93.33 | 28.6 |
| 6.5 | 0.40 | 3.43 | 3.26 | 7.31 | 5.21 | 5.61 | 2.104 | 1.436 | 94.60 | 28.7 |
| 6.6 | 0.32 | 3.33 | 3.20 | 7.08 | 5.37 | 5.75 | 2.093 | 1.450 | 96.98 | 28.9 |
| 6.7 | 0.14 | 3.17 | 3.05 | 6.89 | 5.49 | 5.90 | 2.070 | 1.471 | 99.91 | 29.3 |
| 6.8 | -0.05 | 3.00 | 2.87 | 6.61 | 5.55 | 6.00 | 2.037 | 1.486 | 102.40 | 29.5 |
| 6.9 | -0.16 | 2.85 | 2.68 | 6.28 | 5.57 | 6.11 | 2.005 | 1.493 | 104.40 | 29.6 |
| 7.0 | -0.19 | 2.74 | 2.41 | 5.96 | 5.58 | 6.21 | 1.975 | 1.498 | 106.31 | 29.7 |
| 7.1 | -0.14 | 2.63 | 2.12 | 5.69 | 5.63 | 6.21 | 1.947 | 1.501 | 107.99 | 29.6 |
| 7.2 | -0.03 | 2.50 | 1.91 | 5.50 | 5.70 | 6.16 | 1.927 | 1.502 | 109.58 | 29.5 |
| 7.3 | 0.05 | 2.34 | 1.74 | 5.46 | 5.75 | 6.22 | 1.916 | 1.516 | 112.15 | 29.6 |
| 7.4 | 0.00 | 2.18 | 1.39 | 5.48 | 5.79 | 6.33 | 1.894 | 1.548 | 116.12 | 30.2 |
| 7.5 | -0.16 | 2.00 | 0.91 | 5.42 | 5.85 | 6.24 | 1.847 | 1.580 | 120.07 | 30.8 |
| 7.6 | -0.31 | 1.77 | 0.53 | 5.25 | 5.90 | 5.92 | 1.788 | 1.591 | 122.59 | 31.1 |
| 7.7 | -0.42 | 1.50 | 0.39 | 5.06 | 5.90 | 5.56 | 1.734 | 1.587 | 123.88 | 31.1 |
| 7.8 | -0.50 | 1.22 | 0.35 | 4.83 | 5.83 | 5.35 | 1.689 | 1.580 | 124.88 | 31.0 |
| 7.9 | -0.50 | 0.96 | 0.25 | 4.57 | 5.71 | 5.24 | 1.645 | 1.572 | 125.86 | 30.9 |
| 8.0 | -0.41 | 0.74 | 0.07 | 4.36 | 5.52 | 5.08 | 1.600 | 1.558 | 126.36 | 30.7 |
| 8.1 | -0.30 | 0.61 | -0.07 | 4.25 | 5.32 | 4.83 | 1.562 | 1.536 | 126.12 | 30.2 |
| 8.2 | -0.24 | 0.54 | -0.10 | 4.21 | 5.18 | 4.57 | 1.536 | 1.515 | 125.88 | 29.8 |
| 8.3 | -0.25 | 0.43 | -0.08 | 4.17 | 5.09 | 4.40 | 1.514 | 1.503 | 126.47 | 29.6 |
| 8.4 | -0.28 | 0.29 | -0.10 | 4.11 | 4.96 | 4.29 | 1.486 | 1.497 | 127.45 | 29.5 |
| 8.5 | -0.32 | 0.19 | -0.14 | 4.01 | 4.81 | 4.16 | 1.455 | 1.487 | 128.06 | 29.5 |
| 8.6 | -0.35 | 0.10 | -0.18 | 3.89 | 4.71 | 4.02 | 1.426 | 1.475 | 128.60 | 29.3 |
| 8.7 | -0.34 | -0.06 | -0.22 | 3.77 | 4.60 | 3.91 | 1.394 | 1.467 | 129.33 | 29.3 |
| 8.8 | -0.32 | -0.22 | -0.28 | 3.67 | 4.39 | 3.78 | 1.357 | 1.454 | 129.69 | 29.2 |
| 8.9 | -0.31 | -0.30 | -0.34 | 3.60 | 4.13 | 3.61 | 1.318 | 1.433 | 129.28 | 29.0 |
| 9.0 | -0.32 | -0.31 | -0.37 | 3.52 | 3.90 | 3.42 | 1.284 | 1.407 | 128.30 | 28.6 |
| 9.1 | -0.32 | -0.30 | -0.35 | 3.42 | 3.69 | 3.24 | 1.253 | 1.376 | 126.89 | 28.1 |
| 9.2 | -0.31 | -0.26 | -0.31 | 3.31 | 3.49 | 3.08 | 1.227 | 1.342 | 125.10 | 27.4 |
| 9.3 | -0.27 | -0.18 | -0.28 | 3.21 | 3.31 | 2.94 | 1.208 | 1.305 | 123.04 | 26.6 |
| 9.4 | -0.24 | -0.07 | -0.24 | 3.13 | 3.18 | 2.79 | 1.195 | 1.269 | 120.88 | 25.7 |
| 9.5 | -0.20 | 0.04 | -0.17 | 3.06 | 3.11 | 2.64 | 1.189 | 1.235 | 118.93 | 24.8 |
| 9.6 | -0.17 | 0.10 | -0.08 | 3.00 | 3.08 | 2.51 | 1.186 | 1.207 | 117.42 | 24.0 |
| 9.7 | -0.13 | 0.11 | 0.03 | 2.93 | 3.04 | 2.41 | 1.183 | 1.181 | 116.08 | 23.2 |
| 9.8 | -0.08 | 0.12 | 0.15 | 2.87 | 2.96 | 2.35 | 1.182 | 1.154 | 114.67 | 22.4 |
| 9.9 | -0.02 | 0.15 | 0.24 | 2.85 | 2.87 | 2.32 | 1.186 | 1.132 | 113.58 | 21.7 |
| 10.0 | 0.01 | 0.21 | 0.30 | 2.85 | 2.80 | 2.31 | 1.190 | 1.115 | 113.02 | 21.1 |
| 10.1 | 0.01 | 0.27 | 0.34 | 2.85 | 2.74 | 2.28 | 1.191 | 1.100 | 112.60 | 20.7 |
| 10.2 | 0.00 | 0.34 | 0.39 | 2.84 | 2.70 | 2.22 | 1.193 | 1.085 | 112.17 | 20.2 |
| 10.5 | -0.13 | 0.42 | 0.64 | 2.63 | 2.72 | 2.19 | 1.193 | 1.054 | 112.16 | 19.5 |
| 11.0 | 0.19 | 0.54 | 0.77 | 2.35 | 2.46 | 2.14 | 1.198 | 0.967 | 107.79 | 17.0 |
| 11.5 | 0.35 | 0.67 | 0.82 | 2.37 | 2.61 | 2.29 | 1.247 | 0.972 | 113.27 | 16.9 |
| 12.0 | 0.10 | 0.61 | 0.81 | 2.40 | 2.64 | 2.25 | 1.222 | 0.993 | 120.83 | 17.7 |
| 12.5 | 0.11 | 0.40 | 0.85 | 2.13 | 2.72 | 2.34 | 1.203 | 0.996 | 126.19 | 18.0 |
| 13.0 | 0.13 | 0.21 | 0.69 | 1.93 | 2.51 | 2.39 | 1.150 | 0.990 | 130.40 | 18.2 |
| 13.5 | 0.26 | 0.03 | 0.57 | 1.87 | 2.28 | 2.31 | 1.109 | 0.971 | 132.80 | 17.9 |
| 14.0 | 0.30 | 0.15 | 0.43 | 1.83 | 2.09 | 2.16 | 1.082 | 0.936 | 132.81 | 17.0 |
| 14.5 | 0.50 | 0.15 | 0.50 | 1.73 | 1.97 | 2.09 | 1.085 | 0.891 | 130.93 | 15.7 |
| 15.0 | 0.58 | 0.23 | 0.32 | 2.00 | 1.96 | 2.11 | 1.103 | 0.916 | 139.23 | 16.2 |
| 15.5 | 0.18 | 0.03 | 0.29 | 2.06 | 1.81 | 1.88 | 1.023 | 0.937 | 147.20 | 17.8 |
| 16.0 | 0.12 | 0.13 | 0.27 | 1.94 | 1.73 | 1.84 | 1.005 | 0.914 | 148.27 | 17.2 |
| 16.5 | 0.00 | 0.13 | 0.31 | 1.75 | 1.66 | 1.78 | 0.970 | 0.893 | 149.30 | 17.2 |
| 17.0 | 0.07 | 0.10 | 0.21 | 1.57 | 1.56 | 1.73 | 0.936 | 0.866 | 149.19 | 16.8 |
| 17.5 | 0.07 | 0.06 | 0.16 | 1.45 | 1.48 | 1.53 | 0.890 | 0.835 | 148.02 | 16.6 |
| 18.0 | 0.20 | 0.10 | 0.28 | 1.42 | 1.37 | 1.49 | 0.905 | 0.790 | 144.05 | 14.9 |
| 18.5 | 0.18 | 0.19 | 0.33 | 1.43 | 1.32 | 1.53 | 0.915 | 0.780 | 146.20 | 14.5 |
| 19.0 | 0.18 | 0.17 | 0.24 | 1.46 | 1.31 | 1.52 | 0.905 | 0.791 | 152.25 | 14.9 |
| 19.5 | 0.04 | 0.14 | 0.16 | 1.44 | 1.27 | 1.55 | 0.877 | 0.810 | 160.11 | 16.1 |
| 20.0 | 0.00 | 0.11 | 0.06 | 1.32 | 1.25 | 1.39 | 0.831 | 0.796 | 161.30 | 16.6 |
| 20.5 | -0.03 | 0.08 | 0.07 | 1.24 | 1.17 | 1.29 | 0.798 | 0.772 | 160.41 | 16.7 |
| 21.0 | -0.03 | 0.10 | 0.04 | 1.16 | 1.09 | 1.26 | 0.778 | 0.753 | 160.37 | 16.6 |
| 21.5 | 0.00 | 0.17 | 0.05 | 1.11 | 1.03 | 1.21 | 0.772 | 0.723 | 157.54 | 15.7 |
| 22.0 | 0.01 | 0.14 | 0.05 | 1.11 | 1.07 | 1.21 | 0.774 | 0.729 | 162.59 | 15.9 |

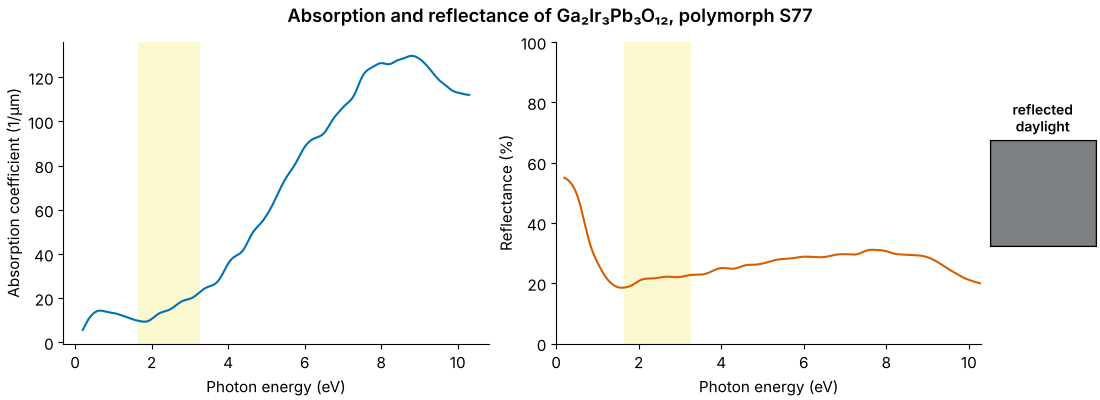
The absorption coefficient of the mean permittivity (left), and the reflectance face on as a mean over polarisations, smoothed by 0.05 eV (middle). Yellow marks the visible range. The square is the colour of reflected daylight.

Reflected daylight has the CIELAB coordinates L* 53, a* -1, b* -1, which is grey.

These are the most prominent peaks of the mean ε₂ between bands below 10 eV, after smoothing by 0.1 eV.

| Energy (eV) | ε₂ |
| --- | --- |
| 5.88 | 6.62 |

#### Energy loss and films

A fast electron loses energy in proportion to −Im(1/ε), which peaks at a plasmon, where ε₁ passes through zero. A peak at which ε₁ stays far from zero comes from transitions between bands, and the main plasmon can lie above the range shown. Local fields, which are left out, move such peaks. The curve is highest near the end of its range, and isn't reliable there, since local fields can damp such a rise strongly and the calculated bands are running out.

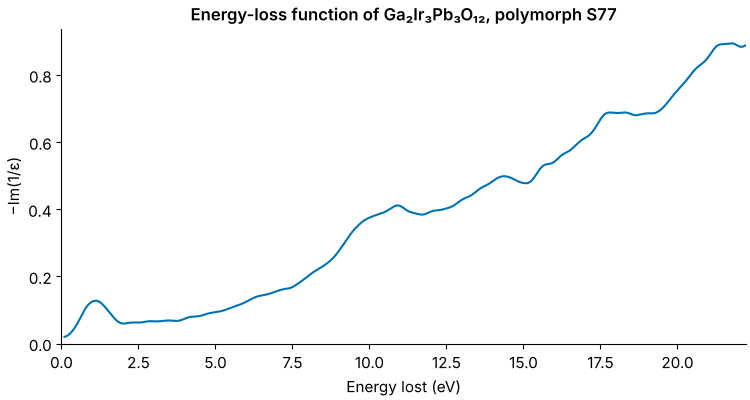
The loss function of the mean permittivity, as fast electrons would see it at small angles, smoothed by 0.1 eV.

A free-standing film of thickness d passes the share |(1 − r²) e^(iδ) / (1 − r² e^(2iδ))|² of the light, with r = (√ε − 1)/(√ε + 1) and δ = 2π √ε d/λ. The table gives it in %, for the mean permittivity.

| Wavelength (nm) | 5 nm | 20 nm | 50 nm |
| --- | --- | --- | --- |
| 193 | 44.8 | 10.8 | 0.7 |
| 248 | 51.9 | 17.3 | 3.7 |
| 355 | 71.2 | 32.1 | 18.9 |
| 405 | 75.9 | 37.2 | 22.3 |
| 486 | 80.5 | 43.5 | 25.0 |
| 589 | 84.7 | 51.2 | 28.5 |
| 656 | 88.1 | 58.6 | 33.5 |
| 1064 | 87.3 | 60.6 | 34.5 |
| 1550 | 85.3 | 56.4 | 30.1 |
| 2500 | 81.3 | 48.4 | 22.9 |

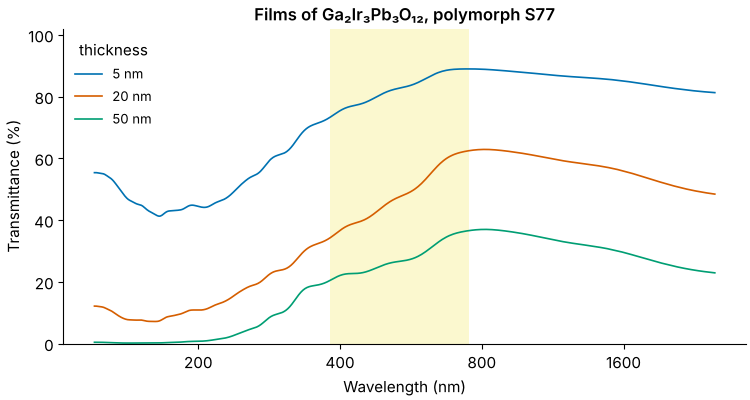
The transmittance of free-standing films of fine grains. Yellow marks the visible range.

#### Error bars

Each value was found again on each mesh alone. Its error bar is their standard deviation. The meshes are close to each other, and all have the same count along a₂ and a₃, so that covers only part of the sampling's error, and not the smearing, the functional or the assumed damping. Every mesh has the carriers' plasma energies, whose own error is left out.

|  | Value | 3×2×2 | 4×2×2 | 5×2×2 | ± |
| --- | --- | --- | --- | --- | --- |
| Reflectance at 193 nm (%) | 28.6 | 29.5 | 28.6 | 27.9 | 0.8 |
| Reflectance at 450 nm (%) | 22.2 | 22.1 | 22.0 | 22.7 | 0.4 |
| Reflectance at 589 nm (%) | 21.4 | 19.9 | 23.3 | 21.1 | 1.7 |
| Reflectance at 1550 nm (%) | 33.9 | 38.0 | 34.3 | 30.6 | 3.7 |

#### Limits

n, k, α, the loss function and the films use the plain mean of ε, which is rough wherever ε₁ has unlike signs along the axes.

## Fermi surface and conduction of Ga2Ir3Pb3O12 (S77)

The bands are VASP's, in r²SCAN, with a Hubbard U where the polymorph has one.

The values are those of state S77, which stands for the polymorph.

The cell, in Å, is the one relaxed in r²SCAN+rVV10, with 40 atoms. Tensors are in its Cartesian frame.

```
    3.2002     0.0017    -0.0004
    1.5840    12.4530     0.0154
    1.5958     3.6284    12.7150
```

The density was found in r²SCAN, in VASP, with plane waves to 500 eV on a 10×3×3 mesh. 4 atoms start with a moment (parallel, which needn't be the lowest order), and on the density's mesh the cell ends with 3.60 μB. The moments are kept fully ordered at every temperature. The levels were then calculated on a 22×6×6 mesh, at 400 distinct points, and BoltzTraP2's Fourier series carried them to a 165×45×45 one. All that took 10237 s on 60 CPUs (AMD EPYC). These are the levels of the 8 bands that come nearest to the Fermi level, in eV from VASP's value of it, at the 120 points where one is nearest.

| k | Band 197↑ | Band 198↑ | Band 199↑ | Band 200↑ | Band 195↓ | Band 196↓ | Band 197↓ | Band 198↓ |
| --- | --- | --- | --- | --- | --- | --- | --- | --- |
| (0, 0.333, 0) | −0.473 | −0.249 | 0.000 | 0.291 | −0.324 | −0.048 | 0.288 | 0.447 |
| (0, −0.333, 0.167) | −0.474 | −0.245 | 0.001 | 0.290 | −0.324 | −0.048 | 0.287 | 0.433 |
| (0.409, 0.167, 0.333) | −0.318 | −0.263 | −0.001 | 0.294 | −0.269 | 0.141 | 0.217 | 0.331 |
| (−0.273, 0.333, 0.333) | −0.430 | −0.387 | −0.248 | 0.001 | −0.090 | −0.013 | 0.149 | 0.220 |
| (0, −0.333, 0.333) | −0.498 | −0.233 | −0.001 | 0.278 | −0.319 | −0.049 | 0.282 | 0.411 |
| (−0.273, −0.333, 0.333) | −0.421 | −0.367 | −0.268 | 0.013 | −0.095 | 0.001 | 0.160 | 0.224 |
| (0.409, 0.167, 0) | −0.316 | −0.269 | 0.002 | 0.293 | −0.270 | 0.144 | 0.216 | 0.330 |
| (0, 0.333, 0.167) | −0.493 | −0.239 | −0.002 | 0.279 | −0.319 | −0.048 | 0.283 | 0.437 |
| (0.409, 0.333, 0.167) | −0.328 | −0.261 | 0.002 | 0.295 | −0.261 | 0.143 | 0.213 | 0.329 |
| (−0.273, 0.333, 0.167) | −0.434 | −0.391 | −0.243 | 0.016 | −0.104 | 0.002 | 0.147 | 0.226 |
| (−0.273, 0.167, 0.5) | −0.436 | −0.377 | −0.248 | 0.013 | −0.099 | 0.002 | 0.144 | 0.227 |
| (0, 0.5, 0.5) | −0.532 | −0.205 | −0.002 | 0.278 | −0.327 | −0.049 | 0.272 | 0.412 |
| (0.045, 0.5, 0) | −0.492 | −0.245 | −0.003 | 0.293 | −0.350 | −0.026 | 0.271 | 0.446 |
| (0, 0.5, 0.333) | −0.519 | −0.214 | 0.003 | 0.285 | −0.332 | −0.049 | 0.275 | 0.423 |
| (0.273, 0.5, 0.5) | −0.419 | −0.384 | −0.258 | 0.011 | −0.098 | −0.003 | 0.161 | 0.218 |
| (0.409, 0.167, 0.167) | −0.319 | −0.262 | −0.005 | 0.298 | −0.268 | 0.141 | 0.218 | 0.327 |
| (0.045, 0.5, 0.167) | −0.502 | −0.240 | −0.005 | 0.287 | −0.346 | −0.026 | 0.269 | 0.437 |
| (−0.273, 0, 0.333) | −0.413 | −0.359 | −0.280 | 0.016 | −0.096 | 0.005 | 0.169 | 0.221 |
| (−0.273, 0.167, 0.333) | −0.420 | −0.376 | −0.262 | 0.007 | −0.094 | −0.005 | 0.159 | 0.217 |
| (0.409, 0.333, 0.333) | −0.324 | −0.269 | 0.005 | 0.293 | −0.265 | 0.146 | 0.213 | 0.326 |
| (−0.273, 0.5, 0.333) | −0.428 | −0.382 | −0.251 | 0.005 | −0.091 | −0.010 | 0.150 | 0.221 |
| (−0.273, 0.5, 0.167) | −0.444 | −0.384 | −0.240 | 0.019 | −0.104 | 0.006 | 0.138 | 0.231 |
| (−0.045, 0.5, 0.167) | −0.504 | −0.238 | −0.006 | 0.285 | −0.345 | −0.026 | 0.269 | 0.430 |
| (0.273, 0.333, 0.5) | −0.408 | −0.365 | −0.282 | 0.019 | −0.100 | 0.006 | 0.179 | 0.215 |
| (−0.273, 0.333, 0.5) | −0.435 | −0.387 | −0.243 | 0.007 | −0.096 | −0.006 | 0.145 | 0.223 |
| (0, 0.333, 0.333) | −0.517 | −0.225 | −0.007 | 0.268 | −0.315 | −0.049 | 0.278 | 0.414 |
| (−0.273, −0.167, 0.333) | −0.415 | −0.354 | −0.283 | 0.019 | −0.097 | 0.007 | 0.168 | 0.226 |
| (0, 0.333, 0.5) | −0.521 | −0.222 | −0.007 | 0.268 | −0.314 | −0.049 | 0.277 | 0.402 |
| (0.409, 0.333, 0) | −0.327 | −0.260 | 0.008 | 0.289 | −0.262 | 0.142 | 0.210 | 0.337 |
| (0.409, 0, 0.167) | −0.336 | −0.266 | 0.009 | 0.293 | −0.255 | 0.147 | 0.206 | 0.327 |
| (−0.273, 0.167, 0.167) | −0.413 | −0.383 | −0.266 | 0.022 | −0.107 | 0.009 | 0.169 | 0.219 |
| (0.409, 0.167, 0.5) | −0.315 | −0.270 | 0.009 | 0.285 | −0.272 | 0.142 | 0.213 | 0.341 |
| (0, 0.5, 0.167) | −0.495 | −0.228 | 0.010 | 0.299 | −0.342 | −0.048 | 0.280 | 0.448 |
| (0.045, −0.333, 0.167) | −0.484 | −0.253 | −0.011 | 0.281 | −0.333 | −0.026 | 0.275 | 0.426 |
| (0.273, 0, 0.5) | −0.425 | −0.365 | −0.268 | 0.022 | −0.102 | 0.011 | 0.157 | 0.230 |
| (−0.045, 0.333, 0) | −0.485 | −0.255 | −0.012 | 0.282 | −0.331 | −0.026 | 0.275 | 0.437 |
| (0, 0.5, 0) | −0.483 | −0.234 | 0.012 | 0.307 | −0.347 | −0.048 | 0.282 | 0.461 |
| (−0.409, −0.167, 0.167) | −0.312 | −0.276 | 0.012 | 0.284 | −0.274 | 0.145 | 0.211 | 0.340 |
| (0.409, 0, 0.333) | −0.338 | −0.260 | 0.012 | 0.288 | −0.253 | 0.144 | 0.205 | 0.335 |
| (0.045, 0.5, 0.333) | −0.525 | −0.225 | −0.012 | 0.274 | −0.337 | −0.027 | 0.265 | 0.413 |
| (0.273, 0.167, 0.5) | −0.410 | −0.356 | −0.288 | 0.025 | −0.101 | 0.012 | 0.174 | 0.225 |
| (0.409, 0, 0) | −0.330 | −0.276 | 0.014 | 0.289 | −0.261 | 0.152 | 0.205 | 0.323 |
| (−0.045, 0.5, 0.333) | −0.529 | −0.223 | −0.014 | 0.272 | −0.336 | −0.027 | 0.265 | 0.407 |
| (0.045, −0.333, 0.333) | −0.506 | −0.241 | −0.014 | 0.270 | −0.328 | −0.027 | 0.271 | 0.403 |
| (0.409, 0.333, 0.5) | −0.318 | −0.279 | 0.014 | 0.285 | −0.270 | 0.148 | 0.211 | 0.331 |
| (−0.273, −0.333, 0.167) | −0.433 | −0.374 | −0.256 | 0.027 | −0.106 | 0.015 | 0.148 | 0.236 |
| (0, −0.167, 0.333) | −0.441 | −0.285 | −0.015 | 0.254 | −0.289 | −0.049 | 0.301 | 0.380 |
| (−0.273, 0, 0.167) | −0.404 | −0.364 | −0.291 | 0.030 | −0.106 | 0.016 | 0.184 | 0.218 |
| (−0.045, 0.333, 0.167) | −0.506 | −0.244 | −0.016 | 0.271 | −0.325 | −0.026 | 0.271 | 0.423 |
| (−0.045, −0.333, 0.167) | −0.478 | −0.260 | −0.016 | 0.273 | −0.322 | −0.026 | 0.277 | 0.413 |
| (−0.409, −0.167, 0.333) | −0.311 | −0.277 | 0.016 | 0.280 | −0.274 | 0.144 | 0.209 | 0.347 |
| (0, 0.167, 0.5) | −0.465 | −0.274 | −0.016 | 0.246 | −0.288 | −0.049 | 0.296 | 0.374 |
| (0.045, 0.333, 0) | −0.476 | −0.263 | −0.017 | 0.276 | −0.321 | −0.026 | 0.279 | 0.429 |
| (−0.409, −0.333, 0.167) | −0.323 | −0.268 | 0.017 | 0.281 | −0.267 | 0.144 | 0.206 | 0.344 |
| (0, −0.167, 0.167) | −0.431 | −0.289 | −0.018 | 0.259 | −0.286 | −0.048 | 0.307 | 0.399 |
| (−0.273, −0.167, 0.167) | −0.413 | −0.365 | −0.283 | 0.032 | −0.106 | 0.018 | 0.169 | 0.232 |
| (0, 0.167, 0.333) | −0.477 | −0.265 | −0.018 | 0.242 | −0.286 | −0.049 | 0.296 | 0.387 |
| (0.273, 0.5, 0.333) | −0.424 | −0.390 | −0.251 | 0.031 | −0.116 | 0.018 | 0.152 | 0.232 |
| (0.273, −0.333, 0.333) | −0.448 | −0.388 | −0.233 | 0.028 | −0.113 | 0.018 | 0.133 | 0.236 |
| (−0.045, −0.333, 0.333) | −0.502 | −0.247 | −0.019 | 0.262 | −0.319 | −0.026 | 0.272 | 0.392 |
| (0.045, 0.5, 0.5) | −0.540 | −0.215 | −0.019 | 0.267 | −0.332 | −0.027 | 0.263 | 0.399 |
| (0.045, 0.333, 0.167) | −0.496 | −0.254 | −0.020 | 0.266 | −0.316 | −0.027 | 0.275 | 0.423 |
| (−0.409, −0.333, 0.333) | −0.317 | −0.279 | 0.020 | 0.279 | −0.271 | 0.147 | 0.207 | 0.341 |
| (0, 0, 0.5) | −0.397 | −0.333 | −0.020 | 0.235 | −0.276 | −0.049 | 0.321 | 0.345 |
| (0, 0.167, 0) | −0.446 | −0.280 | −0.021 | 0.256 | −0.282 | −0.048 | 0.307 | 0.412 |
| (0, 0.167, 0.167) | −0.468 | −0.268 | −0.021 | 0.248 | −0.282 | −0.048 | 0.302 | 0.406 |
| (0.409, 0.5, 0.167) | −0.349 | −0.264 | 0.021 | 0.287 | −0.241 | 0.150 | 0.195 | 0.331 |
| (−0.227, 0.333, 0.333) | −0.427 | −0.353 | −0.298 | 0.023 | −0.171 | 0.021 | 0.144 | 0.317 |
| (−0.045, 0.333, 0.333) | −0.529 | −0.230 | −0.021 | 0.260 | −0.321 | −0.027 | 0.267 | 0.401 |
| (0.409, 0, 0.5) | −0.335 | −0.263 | 0.021 | 0.279 | −0.257 | 0.144 | 0.202 | 0.343 |
| (−0.045, 0.333, 0.5) | −0.530 | −0.228 | −0.021 | 0.260 | −0.322 | −0.027 | 0.267 | 0.392 |
| (−0.409, 0, 0.167) | −0.326 | −0.281 | 0.022 | 0.281 | −0.265 | 0.153 | 0.203 | 0.329 |
| (0, 0, 0.333) | −0.407 | −0.322 | −0.022 | 0.235 | −0.273 | −0.049 | 0.324 | 0.354 |
| (−0.227, 0.5, 0.333) | −0.427 | −0.352 | −0.297 | 0.025 | −0.169 | 0.022 | 0.142 | 0.311 |
| (0.273, 0.333, 0.333) | −0.409 | −0.373 | −0.282 | 0.039 | −0.117 | 0.023 | 0.176 | 0.228 |
| (0.409, 0.5, 0.333) | −0.344 | −0.273 | 0.023 | 0.285 | −0.247 | 0.155 | 0.195 | 0.326 |
| (0.045, 0.333, 0.333) | −0.519 | −0.239 | −0.024 | 0.255 | −0.314 | −0.027 | 0.270 | 0.402 |
| (−0.227, 0.333, 0.5) | −0.432 | −0.346 | −0.294 | 0.025 | −0.170 | 0.024 | 0.144 | 0.316 |
| (0.409, 0.5, 0) | −0.349 | −0.261 | 0.025 | 0.282 | −0.243 | 0.148 | 0.195 | 0.337 |
| (0.045, 0.333, 0.5) | −0.524 | −0.236 | −0.025 | 0.253 | −0.315 | −0.027 | 0.269 | 0.387 |
| (−0.045, 0.167, 0) | −0.460 | −0.284 | −0.033 | 0.251 | −0.286 | −0.026 | 0.293 | 0.405 |
| (0.045, −0.167, 0.167) | −0.443 | −0.293 | −0.030 | 0.254 | −0.292 | −0.026 | 0.294 | 0.393 |
| (−0.045, −0.167, 0.167) | −0.430 | −0.306 | −0.034 | 0.245 | −0.283 | −0.026 | 0.300 | 0.377 |
| (0.045, 0, 0.333) | −0.407 | −0.334 | −0.038 | 0.227 | −0.274 | −0.026 | 0.314 | 0.344 |
| (−0.409, 0, 0.333) | −0.329 | −0.273 | 0.026 | 0.276 | −0.263 | 0.148 | 0.201 | 0.340 |
| (−0.045, 0, 0.333) | −0.416 | −0.329 | −0.038 | 0.225 | −0.274 | −0.026 | 0.311 | 0.342 |
| (0.045, −0.167, 0.333) | −0.452 | −0.289 | −0.028 | 0.248 | −0.296 | −0.026 | 0.289 | 0.374 |
| (0.273, −0.167, 0.333) | −0.448 | −0.382 | −0.240 | 0.033 | −0.116 | 0.026 | 0.131 | 0.242 |
| (−0.045, −0.167, 0.333) | −0.439 | −0.304 | −0.032 | 0.239 | −0.288 | −0.026 | 0.294 | 0.360 |
| (0.045, 0, 0.5) | −0.401 | −0.343 | −0.036 | 0.226 | −0.278 | −0.026 | 0.310 | 0.334 |
| (0.045, 0.167, 0.5) | −0.461 | −0.291 | −0.033 | 0.233 | −0.288 | −0.026 | 0.289 | 0.358 |
| (−0.045, 0.167, 0.5) | −0.477 | −0.276 | −0.030 | 0.240 | −0.295 | −0.026 | 0.283 | 0.366 |
| (0.227, 0.5, 0.5) | −0.421 | −0.351 | −0.301 | 0.027 | −0.170 | 0.026 | 0.148 | 0.309 |
| (0.045, 0, 0) | −0.440 | −0.304 | −0.046 | 0.231 | −0.260 | −0.027 | 0.319 | 0.371 |
| (0.045, 0.167, 0) | −0.447 | −0.295 | −0.038 | 0.245 | −0.276 | −0.027 | 0.301 | 0.392 |
| (−0.273, 0.333, 0) | −0.448 | −0.390 | −0.234 | 0.036 | −0.120 | 0.027 | 0.129 | 0.242 |
| (0, 0, 0.167) | −0.424 | −0.303 | −0.027 | 0.236 | −0.266 | −0.048 | 0.328 | 0.373 |
| (0.045, 0, 0.167) | −0.427 | −0.314 | −0.043 | 0.230 | −0.264 | −0.027 | 0.319 | 0.362 |
| (−0.045, 0, 0.167) | −0.433 | −0.311 | −0.042 | 0.228 | −0.265 | −0.027 | 0.315 | 0.361 |
| (0.045, 0.167, 0.167) | −0.467 | −0.283 | −0.039 | 0.237 | −0.276 | −0.027 | 0.296 | 0.390 |
| (−0.045, 0.167, 0.167) | −0.483 | −0.272 | −0.034 | 0.242 | −0.286 | −0.027 | 0.287 | 0.396 |
| (0.409, −0.167, 0.167) | −0.352 | −0.270 | 0.027 | 0.285 | −0.235 | 0.156 | 0.186 | 0.329 |
| (0.045, 0.167, 0.333) | −0.473 | −0.281 | −0.036 | 0.231 | −0.282 | −0.027 | 0.290 | 0.373 |
| (0.273, 0.167, 0.333) | −0.412 | −0.364 | −0.293 | 0.044 | −0.115 | 0.027 | 0.176 | 0.235 |
| (−0.045, 0.167, 0.333) | −0.491 | −0.267 | −0.033 | 0.236 | −0.291 | −0.027 | 0.282 | 0.377 |
| (−0.227, 0.167, 0.333) | −0.411 | −0.357 | −0.305 | 0.030 | −0.164 | 0.028 | 0.147 | 0.292 |
| (0.409, 0.5, 0.5) | −0.340 | −0.279 | 0.029 | 0.279 | −0.256 | 0.158 | 0.197 | 0.323 |
| (0, 0, 0) | −0.433 | −0.295 | −0.030 | 0.238 | −0.262 | −0.048 | 0.330 | 0.382 |
| (−0.409, 0.167, 0) | −0.349 | −0.275 | 0.030 | 0.282 | −0.243 | 0.160 | 0.188 | 0.324 |
| (−0.273, 0.167, 0) | −0.424 | −0.389 | −0.256 | 0.042 | −0.124 | 0.030 | 0.150 | 0.239 |
| (0.273, 0, 0.333) | −0.430 | −0.376 | −0.265 | 0.041 | −0.116 | 0.030 | 0.152 | 0.243 |
| (0.409, −0.167, 0.333) | −0.354 | −0.265 | 0.030 | 0.280 | −0.235 | 0.150 | 0.188 | 0.335 |
| (−0.409, 0.5, 0.167) | −0.345 | −0.266 | 0.031 | 0.275 | −0.251 | 0.150 | 0.196 | 0.337 |
| (0.273, 0, 0) | −0.413 | −0.372 | −0.287 | 0.049 | −0.122 | 0.032 | 0.172 | 0.238 |
| (0.273, 0.5, 0) | −0.453 | −0.387 | −0.234 | 0.039 | −0.119 | 0.032 | 0.124 | 0.246 |
| (−0.227, −0.333, 0.333) | −0.417 | −0.356 | −0.298 | 0.034 | −0.160 | 0.032 | 0.143 | 0.283 |
| (−0.227, 0.167, 0.5) | −0.427 | −0.347 | −0.294 | 0.032 | −0.163 | 0.032 | 0.142 | 0.293 |
| (0.273, 0.167, 0) | −0.419 | −0.371 | −0.288 | 0.051 | −0.120 | 0.033 | 0.168 | 0.244 |
| (0.409, −0.333, 0.167) | −0.356 | −0.269 | 0.033 | 0.281 | −0.228 | 0.157 | 0.180 | 0.332 |
| (−0.409, 0.5, 0.333) | −0.340 | −0.276 | 0.033 | 0.274 | −0.258 | 0.155 | 0.197 | 0.329 |

For the density VASP printed:

```
       N       E                     dE             d eps       ncg     rms          rms(c)
DAV:   1     0.815957647566E+04    0.81596E+04   -0.18616E+05 64695   0.245E+03
DAV:   2     0.127817900037E+04   -0.68814E+04   -0.62928E+04 59430   0.101E+03
DAV:   3    -0.709742430721E+03   -0.19879E+04   -0.18280E+04 59775   0.505E+02
DAV:   4    -0.108536426510E+04   -0.37562E+03   -0.36119E+03 82590   0.277E+02
DAV:   5    -0.110549261920E+04   -0.20128E+02   -0.19317E+02 82845   0.657E+01
DAV:   6    -0.110645597300E+04   -0.96335E+00   -0.94363E+00 91965   0.129E+01    0.144E+02
DAV:   7    -0.896007901871E+03    0.21045E+03   -0.96154E+01 74415   0.405E+01    0.110E+02
DAV:   8    -0.893107457365E+03    0.29004E+01   -0.65260E+01 90315   0.292E+01    0.787E+01
DAV:   9    -0.893767082112E+03   -0.65962E+00   -0.17384E+01 80730   0.145E+01    0.455E+01
DAV:  10    -0.892975741764E+03    0.79134E+00   -0.57354E+00 75990   0.905E+00    0.186E+01
DAV:  11    -0.892621590986E+03    0.35415E+00   -0.56521E+00 85410   0.575E+00    0.106E+01
DAV:  12    -0.892473436233E+03    0.14815E+00   -0.17174E+00 82185   0.342E+00    0.606E+00
DAV:  13    -0.892453878306E+03    0.19558E-01   -0.28942E-01 77880   0.188E+00    0.379E+00
DAV:  14    -0.892484517910E+03   -0.30640E-01   -0.12947E-01 82935   0.131E+00    0.291E+00
DAV:  15    -0.892494480738E+03   -0.99628E-02   -0.39534E-02 79485   0.577E-01    0.234E+00
DAV:  16    -0.892507427648E+03   -0.12947E-01   -0.25263E-02 81285   0.452E-01    0.180E+00
DAV:  17    -0.892519391326E+03   -0.11964E-01   -0.43900E-02 75435   0.552E-01    0.108E+00
DAV:  18    -0.892524212562E+03   -0.48212E-02   -0.13577E-02 75675   0.304E-01    0.926E-01
DAV:  19    -0.892526145669E+03   -0.19331E-02   -0.69052E-03 73380   0.253E-01    0.664E-01
DAV:  20    -0.892526413878E+03   -0.26821E-03   -0.79914E-03 73725   0.299E-01    0.342E-01
DAV:  21    -0.892526467318E+03   -0.53439E-04   -0.24508E-03 81135   0.184E-01    0.265E-01
DAV:  22    -0.892526481706E+03   -0.14388E-04   -0.30882E-04 49605   0.704E-02    0.210E-01
DAV:  23    -0.892526510649E+03   -0.28943E-04   -0.64707E-04 51840   0.884E-02    0.112E-01
DAV:  24    -0.892526407070E+03    0.10358E-03   -0.18423E-04 42210   0.585E-02    0.715E-02
DAV:  25    -0.892526449243E+03   -0.42173E-04   -0.70979E-05 37275   0.496E-02    0.500E-02
DAV:  26    -0.892526410881E+03    0.38362E-04   -0.34774E-05 35805   0.323E-02    0.272E-02
DAV:  27    -0.892526414821E+03   -0.39398E-05   -0.21956E-05 35580   0.297E-02
   1 F= -.89252641E+03 E0= -.89250832E+03  d E =-.361894E-01  mag=     3.5984
```

### The Fermi surface

Counting the electrons on the fine mesh at 300 K puts the Fermi level +4 meV from VASP's. The sheets are:

| Band | Share of the zone filled | States per eV and cell | Speed (10⁶ m/s) | Width (eV) |
| --- | --- | --- | --- | --- |
| 199↑ | 0.759 | 2.22 | 0.12 | 0.43 |
| 200↑ | 0.046 | 1.34 | 0.087 | 0.38 |
| 196↓ | 0.195 | 3.22 | 0.092 | 0.22 |

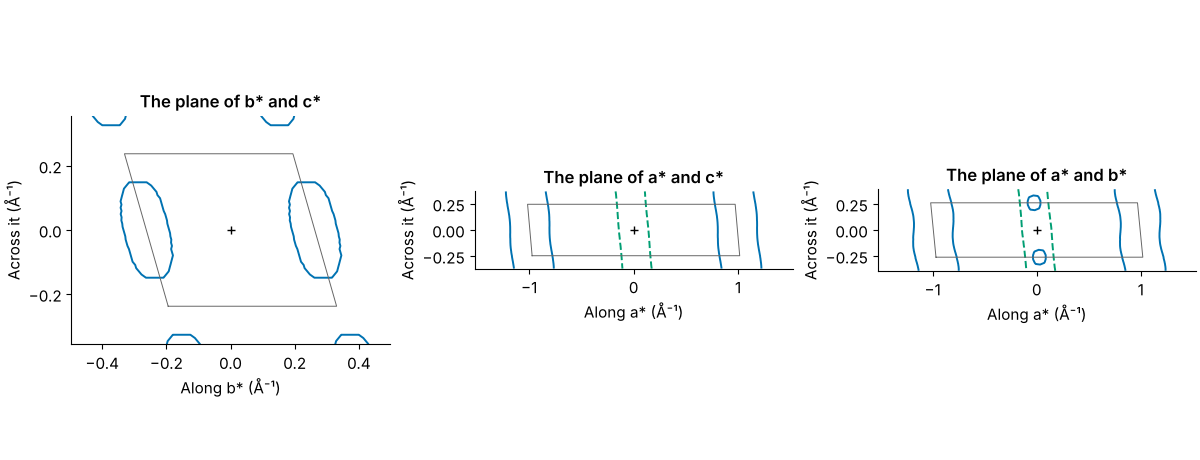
The Fermi surface of Ga2Ir3Pb3O12 (S77), cut by three planes through Γ, which the cross marks. The grey outline is one cell of the reciprocal lattice, whose a*, b* and c* lie along the Cartesian directions (0.99, −0.13, −0.09), (0.00, 0.96, −0.27) and (0.00, 0.00, 1.00). Colours tell the bands apart. Dashed lines are those of spin ↓, the minority.

### Conduction

With one time τ between collisions, σ/τ = e² ∑ vv (−∂f/∂E) over a unit volume. At 300 K, in 10¹⁹ S/(m s), it is:

```
    2.026     0.002     0.000
    0.002     0.056     0.018
    0.000     0.018     0.074
```

Each principal value gives a plasma energy ħ√(σ/τε₀). With one free path λ instead, σ/λ is the same sum with each term over its speed. In 10¹⁴ S/m² it is:

```
    1.715     0.001     0.000
    0.001     0.083     0.026
    0.000     0.026     0.114
```

3 bands cross the Fermi level, with 0.17 states per eV and atom and a root mean square speed of 0.099×10⁶ m/s. The unscreened plasma energies along the principal axes are 0.15, 0.20 and 1.0 eV. The product of the resistivity and the free path is 160×10⁻¹⁶ Ω m², the inverse of the mean σ/λ, which is for grains side by side.

| T (K) | Fermi level (meV) | States per eV and atom | σ/τ (S/(m s)) | σ/τ on the coarser mesh | S (μV/K) | S on the coarser mesh |
| --- | --- | --- | --- | --- | --- | --- |
| 300 | +4 | 0.173 | 7.19×10¹⁸ | 6.89×10¹⁸ | −42.1 | −36.5 |
| 600 | −8 | 0.175 | 7.61×10¹⁸ | 7.24×10¹⁸ | −20.4 | −12.7 |
| 900 | −17 | 0.191 | 8.00×10¹⁸ | 7.47×10¹⁸ | −6.7 | +0.8 |

### Limits

With the bands that adjoin them, those at the Fermi level span at least 1.9 eV. A large cell folds its bands, so one band's width doesn't show that the electrons are localised. The crystal conducts over twenty times better along (1.00, 0.00, 0.00) than across it. A metal so nearly one-dimensional is prone to a distortion or a spin wave that a larger cell would allow. Across that axis band transport hardly applies. Spin–orbit coupling, which is strong on Ir and Pb, may split bands and reshape the sheets. A mesh twice as coarse, on the same density, changes the mean σ/τ by 4%, and a Fourier series smooths the places where bands cross. Spin–orbit coupling is left out. The time between collisions wasn't calculated, since that needs the coupling to phonons, so no resistivity is predicted. One time for all carriers often gives a metal's Seebeck coefficient the wrong sign.

## Molecular dynamics of Ga2Ir3Pb3O12, polymorph S77

Classical molecular dynamics in a learned interatomic potential, by velocity Verlet with stochastic rescaling of the velocities and of the cell, which sample the constant-temperature, constant-pressure ensemble. It asks whether the structure survives heat, where it melts, and how its atoms move. The nuclei are classical, which overstates the heat capacity and the expansion of light or stiffly bound atoms near room temperature, and understates their motion. The potential has no explicit electrons or spins. The runs last tens of picoseconds in small boxes, so surviving them shows that nothing happens quickly, and says nothing of slow decomposition.

### The box

Relaxed again in the learned potential, the cell has 40 atoms, with a = 3.177, b = 12.547 and c = 13.334 Å, α = 73.5°, β = 83.2° and γ = 82.8°. Its volume is 12.595 Å³ per atom, 0.5% less than in r²SCAN+rVV10. This is the smallest cell with its shortest edges, and all directions below refer to it.

| Atom | Element | x | y | z |
| --- | --- | --- | --- | --- |
| 1 | O | 0.2564 | 0.1247 | 0.6270 |
| 2 | O | 0.2630 | 0.8310 | 0.9084 |
| 3 | O | 0.8370 | 0.5882 | 0.0013 |
| 4 | O | 0.4656 | 0.2097 | 0.1148 |
| 5 | O | 0.8595 | 0.2780 | 0.2651 |
| 6 | O | 0.8716 | 0.9977 | 0.5234 |
| 7 | O | 0.3218 | 0.9222 | 0.6961 |
| 8 | O | 0.7045 | 0.0387 | 0.8145 |
| 9 | O | 0.3752 | 0.4051 | 0.1012 |
| 10 | O | 0.0413 | 0.0203 | 0.1657 |
| 11 | O | 0.4798 | 0.9541 | 0.3544 |
| 12 | O | 0.7673 | 0.2710 | 0.4595 |
| 13 | O | 0.9953 | 0.6355 | 0.6511 |
| 14 | O | 0.9661 | 0.3470 | 0.9496 |
| 15 | O | 0.0967 | 0.1108 | 0.9678 |
| 16 | O | 0.2166 | 0.7175 | 0.1168 |
| 17 | O | 0.6011 | 0.8261 | 0.2379 |
| 18 | O | 0.6113 | 0.5051 | 0.5487 |
| 19 | O | 0.0577 | 0.4322 | 0.7319 |
| 20 | O | 0.4383 | 0.5508 | 0.8351 |
| 21 | O | 0.6610 | 0.9361 | 0.0157 |
| 22 | O | 0.7648 | 0.5304 | 0.2037 |
| 23 | O | 0.2211 | 0.4476 | 0.3762 |
| 24 | O | 0.0422 | 0.7639 | 0.4167 |
| 25 | Ga | 0.1888 | 0.9835 | 0.9006 |
| 26 | Ga | 0.6829 | 0.7955 | 0.1074 |
| 27 | Ga | 0.9271 | 0.5020 | 0.9048 |
| 28 | Ga | 0.7704 | 0.3988 | 0.3253 |
| 29 | Ir | 0.9183 | 0.3061 | 0.1114 |
| 30 | Ir | 0.7871 | 0.0266 | 0.6626 |
| 31 | Ir | 0.0397 | 0.8947 | 0.2931 |
| 32 | Ir | 0.5635 | 0.0695 | 0.0727 |
| 33 | Ir | 0.5290 | 0.5355 | 0.6821 |
| 34 | Ir | 0.2995 | 0.5585 | 0.1055 |
| 35 | Pb | 0.8352 | 0.7711 | 0.8229 |
| 36 | Pb | 0.4382 | 0.8527 | 0.5336 |
| 37 | Pb | 0.3580 | 0.1501 | 0.3976 |
| 38 | Pb | 0.5144 | 0.2669 | 0.8563 |
| 39 | Pb | 0.1857 | 0.3378 | 0.5568 |
| 40 | Pb | 0.6211 | 0.6331 | 0.3864 |

It was repeated 4×2×1 times, which gives 320 atoms and a box 12.6 Å wide at its narrowest. The time step was 2 fs, set by the lightest atom.

### Heating until it flows

Three independent runs began at 100 K and were heated at 20 K/ps at zero pressure, with the cell free to change size and shape. The first run's table has every element. Each row is a mean over 2 ps. An element's order is the projection of its 20 strongest Bragg amplitudes on those of the crystal at rest, Re Σ F(hkl) F₀(hkl)* / Σ |F₀(hkl)|². Vibration lowers it gently, and melting takes it to 0. Its move is the mean squared shift, in Å², of its atoms' mean positions since two rows before. The order counts as lost from where its mean over the atoms stays under 0.25, which sliding layers or turning groups can bring about too. The box flows from where every element's move stays over 1.5 Å².

| T (K) | Enthalpy (meV/atom) | V (Å³/atom) | O order | Ga order | Ir order | Pb order | Mean order | O move | Ga move | Ir move | Pb move |
| --- | --- | --- | --- | --- | --- | --- | --- | --- | --- | --- | --- |
| 120 | 0.0 | 12.698 | 0.99 | 0.99 | 1.00 | 0.93 | 0.98 | 0.00 | 0.00 | 0.00 | 0.00 |
| 160 | 11.8 | 12.703 | 0.99 | 0.99 | 1.00 | 0.93 | 0.98 | 0.00 | 0.00 | 0.00 | 0.00 |
| 200 | 21.3 | 12.732 | 0.98 | 0.99 | 1.00 | 0.92 | 0.97 | 0.00 | 0.00 | 0.00 | 0.00 |
| 240 | 30.3 | 12.720 | 0.97 | 0.99 | 1.00 | 0.91 | 0.97 | 0.00 | 0.00 | 0.00 | 0.00 |
| 280 | 42.1 | 12.776 | 0.97 | 0.98 | 0.99 | 0.90 | 0.97 | 0.00 | 0.00 | 0.00 | 0.00 |
| 320 | 53.8 | 12.755 | 0.97 | 0.98 | 0.99 | 0.90 | 0.96 | 0.00 | 0.00 | 0.00 | 0.01 |
| 360 | 63.5 | 12.802 | 0.97 | 0.98 | 0.99 | 0.89 | 0.96 | 0.00 | 0.00 | 0.00 | 0.00 |
| 400 | 74.2 | 12.777 | 0.96 | 0.98 | 0.99 | 0.89 | 0.96 | 0.00 | 0.00 | 0.00 | 0.01 |
| 440 | 81.7 | 12.809 | 0.96 | 0.98 | 0.99 | 0.87 | 0.95 | 0.00 | 0.00 | 0.00 | 0.01 |
| 480 | 94.6 | 12.866 | 0.95 | 0.97 | 0.99 | 0.87 | 0.95 | 0.00 | 0.00 | 0.00 | 0.01 |
| 520 | 104.5 | 12.861 | 0.95 | 0.97 | 0.99 | 0.86 | 0.94 | 0.00 | 0.00 | 0.00 | 0.01 |
| 560 | 110.5 | 12.815 | 0.95 | 0.97 | 0.99 | 0.88 | 0.94 | 0.00 | 0.00 | 0.00 | 0.01 |
| 600 | 128.8 | 12.888 | 0.94 | 0.96 | 0.99 | 0.84 | 0.93 | 0.01 | 0.01 | 0.01 | 0.06 |
| 640 | 135.3 | 12.896 | 0.94 | 0.97 | 0.98 | 0.83 | 0.93 | 0.00 | 0.00 | 0.00 | 0.02 |
| 680 | 149.2 | 12.925 | 0.93 | 0.96 | 0.98 | 0.82 | 0.92 | 0.01 | 0.01 | 0.01 | 0.09 |
| 720 | 161.0 | 12.919 | 0.92 | 0.95 | 0.98 | 0.81 | 0.91 | 0.00 | 0.01 | 0.00 | 0.21 |
| 760 | 176.6 | 13.026 | 0.90 | 0.95 | 0.98 | 0.79 | 0.90 | 0.01 | 0.01 | 0.00 | 0.17 |
| 800 | 183.6 | 12.969 | 0.90 | 0.94 | 0.97 | 0.79 | 0.90 | 0.00 | 0.01 | 0.00 | 0.06 |
| 840 | 190.5 | 12.973 | 0.89 | 0.94 | 0.97 | 0.77 | 0.89 | 0.01 | 0.01 | 0.00 | 0.14 |
| 880 | 195.8 | 13.015 | 0.87 | 0.93 | 0.97 | 0.71 | 0.87 | 0.01 | 0.01 | 0.01 | 0.36 |
| 920 | 213.6 | 13.020 | 0.87 | 0.93 | 0.96 | 0.75 | 0.87 | 0.01 | 0.01 | 0.00 | 0.29 |
| 960 | 224.6 | 13.045 | 0.86 | 0.93 | 0.96 | 0.70 | 0.86 | 0.01 | 0.01 | 0.01 | 0.24 |
| 1000 | 237.2 | 13.065 | 0.85 | 0.90 | 0.96 | 0.68 | 0.85 | 0.01 | 0.03 | 0.01 | 0.14 |
| 1040 | 245.9 | 13.078 | 0.86 | 0.93 | 0.97 | 0.70 | 0.86 | 0.01 | 0.01 | 0.00 | 0.09 |
| 1080 | 257.6 | 13.134 | 0.84 | 0.91 | 0.96 | 0.65 | 0.84 | 0.04 | 0.03 | 0.03 | 0.29 |
| 1120 | 264.4 | 13.065 | 0.84 | 0.91 | 0.96 | 0.68 | 0.84 | 0.01 | 0.02 | 0.01 | 0.60 |
| 1160 | 289.3 | 13.080 | 0.85 | 0.90 | 0.96 | 0.72 | 0.85 | 0.02 | 0.10 | 0.01 | 0.89 |
| 1200 | 292.5 | 13.155 | 0.81 | 0.88 | 0.95 | 0.66 | 0.81 | 0.02 | 0.04 | 0.01 | 0.20 |
| 1240 | 304.9 | 13.139 | 0.81 | 0.88 | 0.95 | 0.61 | 0.80 | 0.01 | 0.01 | 0.00 | 0.19 |
| 1280 | 315.7 | 13.238 | 0.82 | 0.88 | 0.96 | 0.60 | 0.81 | 0.02 | 0.02 | 0.01 | 0.32 |
| 1320 | 335.8 | 13.280 | 0.79 | 0.89 | 0.94 | 0.64 | 0.80 | 0.01 | 0.02 | 0.01 | 0.54 |
| 1360 | 342.3 | 13.312 | 0.79 | 0.88 | 0.95 | 0.60 | 0.79 | 0.02 | 0.12 | 0.01 | 1.12 |
| 1400 | 345.3 | 13.232 | 0.76 | 0.86 | 0.93 | 0.59 | 0.77 | 0.03 | 0.07 | 0.02 | 0.46 |
| 1440 | 365.1 | 13.148 | 0.77 | 0.87 | 0.93 | 0.65 | 0.79 | 0.05 | 0.08 | 0.03 | 0.41 |
| 1480 | 370.7 | 13.208 | 0.77 | 0.86 | 0.93 | 0.62 | 0.78 | 0.03 | 0.13 | 0.02 | 0.62 |
| 1520 | 390.0 | 13.357 | 0.77 | 0.86 | 0.94 | 0.58 | 0.78 | 0.02 | 0.03 | 0.01 | 0.40 |
| 1560 | 394.6 | 13.370 | 0.79 | 0.87 | 0.96 | 0.60 | 0.79 | 0.02 | 0.08 | 0.01 | 0.66 |
| 1600 | 404.8 | 13.252 | 0.78 | 0.85 | 0.94 | 0.63 | 0.79 | 0.03 | 0.08 | 0.01 | 0.75 |
| 1640 | 436.2 | 13.413 | 0.77 | 0.84 | 0.95 | 0.60 | 0.78 | 0.01 | 0.01 | 0.00 | 0.16 |
| 1680 | 427.0 | 13.327 | 0.79 | 0.86 | 0.95 | 0.65 | 0.80 | 0.02 | 0.11 | 0.01 | 1.64 |
| 1720 | 443.0 | 13.306 | 0.74 | 0.85 | 0.92 | 0.60 | 0.76 | 0.06 | 0.10 | 0.04 | 1.47 |
| 1760 | 451.3 | 13.476 | 0.73 | 0.82 | 0.92 | 0.57 | 0.75 | 0.03 | 0.08 | 0.02 | 0.41 |
| 1800 | 467.1 | 13.549 | 0.73 | 0.81 | 0.93 | 0.50 | 0.73 | 0.05 | 0.13 | 0.03 | 0.67 |
| 1840 | 473.1 | 13.625 | 0.69 | 0.81 | 0.91 | 0.49 | 0.71 | 0.02 | 0.10 | 0.01 | 0.22 |
| 1880 | 492.9 | 13.500 | 0.71 | 0.83 | 0.92 | 0.54 | 0.73 | 0.02 | 0.09 | 0.01 | 0.21 |
| 1920 | 495.0 | 13.496 | 0.73 | 0.85 | 0.93 | 0.58 | 0.75 | 0.04 | 0.12 | 0.02 | 0.57 |
| 1960 | 507.2 | 13.588 | 0.72 | 0.84 | 0.92 | 0.56 | 0.74 | 0.03 | 0.05 | 0.01 | 1.13 |
| 2000 | 532.3 | 13.621 | 0.65 | 0.81 | 0.89 | 0.51 | 0.68 | 0.05 | 0.07 | 0.03 | 0.55 |
| 2040 | 530.9 | 13.704 | 0.64 | 0.78 | 0.89 | 0.42 | 0.66 | 0.07 | 0.06 | 0.01 | 0.35 |
| 2080 | 565.7 | 13.718 | 0.65 | 0.77 | 0.90 | 0.45 | 0.67 | 0.05 | 0.05 | 0.01 | 0.48 |
| 2120 | 592.8 | 13.852 | 0.65 | 0.79 | 0.90 | 0.46 | 0.67 | 0.12 | 0.09 | 0.06 | 1.69 |
| 2160 | 598.9 | 13.982 | 0.64 | 0.79 | 0.88 | 0.41 | 0.65 | 0.11 | 0.10 | 0.05 | 1.09 |
| 2200 | 613.5 | 13.985 | 0.64 | 0.79 | 0.90 | 0.40 | 0.65 | 0.08 | 0.05 | 0.03 | 0.80 |
| 2240 | 635.9 | 14.174 | 0.58 | 0.77 | 0.86 | 0.37 | 0.61 | 0.31 | 0.13 | 0.16 | 2.30 |
| 2280 | 672.7 | 14.164 | 0.52 | 0.70 | 0.81 | 0.36 | 0.56 | 0.50 | 0.21 | 0.16 | 2.76 |
| 2320 | 698.6 | 14.589 | 0.46 | 0.61 | 0.79 | 0.29 | 0.50 | 1.08 | 0.48 | 0.17 | 2.98 |
| 2360 | 759.9 | 14.796 | 0.38 | 0.47 | 0.68 | 0.18 | 0.40 | 1.94 | 0.74 | 0.62 | 3.72 |
| 2400 | 819.8 | 15.578 | 0.29 | 0.41 | 0.50 | 0.13 | 0.31 | 3.40 | 1.71 | 1.45 | 5.00 |
| 2440 | 856.9 | 16.232 | 0.15 | 0.18 | 0.27 | 0.06 | 0.16 | 7.27 | 3.26 | 3.60 | 7.34 |
| 2480 | 867.5 | 16.421 | 0.14 | 0.18 | 0.31 | 0.05 | 0.16 | 7.87 | 2.88 | 4.64 | 9.27 |
| 2520 | 926.7 | 17.372 | 0.13 | 0.15 | 0.24 | 0.02 | 0.13 | 7.97 | 3.38 | 6.06 | 8.76 |
| 2560 | 958.9 | 18.321 | 0.09 | 0.09 | 0.17 | 0.04 | 0.09 | 11.78 | 5.29 | 11.15 | 11.93 |
| 2600 | 1011.2 | 19.613 | 0.02 | 0.07 | 0.12 | 0.02 | 0.04 | 13.28 | 6.84 | 10.35 | 12.53 |
| 2640 | 1073.3 | 20.444 | 0.01 | 0.03 | 0.03 | 0.01 | 0.01 | 14.37 | 10.62 | 9.99 | 13.68 |
| 2680 | 1084.5 | 20.228 | -0.01 | -0.02 | -0.06 | 0.00 | -0.01 | 22.99 | 14.65 | 18.21 | 19.49 |

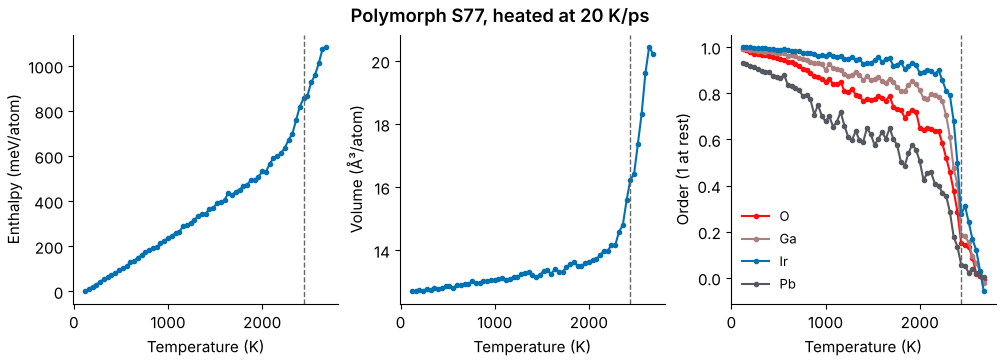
The enthalpy (from the first point), volume and each element's order as polymorph S77 is heated at 20 K/ps in the learned potential. The dashed line, at 2440 K, is where the order's mean over the atoms falls under 0.25 for good.

Heated at 20 K/ps, the crystal lost its order at about 2440 K and flowed from there. A perfect crystal with no surface superheats at this rate, so it would melt below where it flowed.

Another run, with the order's mean over the atoms, and the least move among the elements:

| T (K) | Enthalpy (meV/atom) | V (Å³/atom) | Mean order | Move |
| --- | --- | --- | --- | --- |
| 120 | 0.0 | 12.708 | 0.98 | 0.00 |
| 160 | 10.1 | 12.717 | 0.98 | 0.00 |
| 200 | 20.1 | 12.724 | 0.98 | 0.00 |
| 240 | 31.2 | 12.729 | 0.97 | 0.00 |
| 280 | 43.6 | 12.732 | 0.97 | 0.00 |
| 320 | 52.4 | 12.735 | 0.97 | 0.00 |
| 360 | 63.5 | 12.778 | 0.96 | 0.00 |
| 400 | 74.4 | 12.800 | 0.96 | 0.00 |
| 440 | 86.3 | 12.773 | 0.95 | 0.00 |
| 480 | 96.1 | 12.791 | 0.95 | 0.00 |
| 520 | 103.1 | 12.839 | 0.94 | 0.00 |
| 560 | 114.2 | 12.848 | 0.93 | 0.00 |
| 600 | 118.7 | 12.923 | 0.92 | 0.00 |
| 640 | 138.7 | 12.880 | 0.91 | 0.00 |
| 680 | 151.0 | 12.858 | 0.92 | 0.00 |
| 720 | 159.0 | 12.949 | 0.91 | 0.00 |
| 760 | 171.8 | 13.030 | 0.90 | 0.00 |
| 800 | 187.1 | 13.037 | 0.87 | 0.01 |
| 840 | 191.7 | 13.049 | 0.87 | 0.00 |
| 880 | 217.7 | 13.088 | 0.86 | 0.00 |
| 920 | 215.9 | 13.038 | 0.88 | 0.01 |
| 960 | 221.8 | 13.048 | 0.85 | 0.01 |
| 1000 | 240.7 | 12.967 | 0.84 | 0.02 |
| 1040 | 242.3 | 13.059 | 0.85 | 0.01 |
| 1080 | 255.9 | 13.124 | 0.85 | 0.04 |
| 1120 | 261.2 | 13.137 | 0.84 | 0.01 |
| 1160 | 281.7 | 13.156 | 0.84 | 0.01 |
| 1200 | 284.0 | 13.182 | 0.81 | 0.01 |
| 1240 | 290.1 | 13.110 | 0.82 | 0.01 |
| 1280 | 306.2 | 13.189 | 0.82 | 0.01 |
| 1320 | 325.6 | 13.175 | 0.81 | 0.01 |
| 1360 | 330.5 | 13.197 | 0.82 | 0.01 |
| 1400 | 339.7 | 13.221 | 0.80 | 0.02 |
| 1440 | 360.2 | 13.220 | 0.80 | 0.02 |
| 1480 | 376.4 | 13.369 | 0.80 | 0.01 |
| 1520 | 382.4 | 13.316 | 0.77 | 0.02 |
| 1560 | 406.6 | 13.457 | 0.76 | 0.01 |
| 1600 | 402.8 | 13.348 | 0.75 | 0.04 |
| 1640 | 426.7 | 13.493 | 0.76 | 0.03 |
| 1680 | 430.0 | 13.563 | 0.74 | 0.02 |
| 1720 | 461.1 | 13.488 | 0.73 | 0.02 |
| 1760 | 455.1 | 13.567 | 0.75 | 0.02 |
| 1800 | 475.3 | 13.683 | 0.74 | 0.02 |
| 1840 | 502.1 | 13.685 | 0.71 | 0.02 |
| 1880 | 500.4 | 13.649 | 0.73 | 0.01 |
| 1920 | 512.8 | 13.640 | 0.72 | 0.02 |
| 1960 | 540.0 | 13.838 | 0.68 | 0.06 |
| 2000 | 565.5 | 13.877 | 0.63 | 0.14 |
| 2040 | 581.4 | 13.915 | 0.63 | 0.11 |
| 2080 | 584.8 | 13.985 | 0.62 | 0.14 |
| 2120 | 623.2 | 14.364 | 0.54 | 0.19 |
| 2160 | 662.9 | 14.543 | 0.49 | 0.24 |
| 2200 | 658.1 | 14.613 | 0.46 | 0.32 |
| 2240 | 693.8 | 14.699 | 0.40 | 0.33 |
| 2280 | 741.6 | 15.119 | 0.39 | 0.52 |
| 2320 | 766.3 | 15.790 | 0.28 | 1.10 |
| 2360 | 771.5 | 16.110 | 0.18 | 1.28 |
| 2400 | 804.2 | 16.298 | 0.11 | 1.88 |
| 2440 | 864.7 | 16.336 | 0.12 | 3.44 |
| 2480 | 896.4 | 17.102 | 0.09 | 4.59 |
| 2520 | 948.2 | 17.321 | 0.05 | 4.45 |
| 2560 | 943.9 | 18.248 | 0.05 | 7.19 |
| 2600 | 1024.8 | 19.453 | 0.04 | 11.30 |
| 2640 | 1067.6 | 20.660 | 0.00 | 10.54 |

Another run, with the order's mean over the atoms, and the least move among the elements:

| T (K) | Enthalpy (meV/atom) | V (Å³/atom) | Mean order | Move |
| --- | --- | --- | --- | --- |
| 120 | 0.0 | 12.678 | 0.99 | 0.00 |
| 160 | 10.1 | 12.700 | 0.98 | 0.00 |
| 200 | 21.6 | 12.704 | 0.98 | 0.00 |
| 240 | 32.0 | 12.716 | 0.97 | 0.00 |
| 280 | 41.8 | 12.741 | 0.97 | 0.00 |
| 320 | 53.9 | 12.735 | 0.97 | 0.00 |
| 360 | 64.8 | 12.787 | 0.96 | 0.00 |
| 400 | 73.0 | 12.753 | 0.96 | 0.00 |
| 440 | 83.0 | 12.855 | 0.95 | 0.00 |
| 480 | 95.7 | 12.836 | 0.94 | 0.00 |
| 520 | 108.6 | 12.846 | 0.94 | 0.00 |
| 560 | 119.2 | 12.813 | 0.94 | 0.00 |
| 600 | 125.2 | 12.859 | 0.93 | 0.00 |
| 640 | 139.4 | 12.902 | 0.90 | 0.01 |
| 680 | 145.9 | 12.903 | 0.89 | 0.01 |
| 720 | 157.1 | 12.929 | 0.88 | 0.01 |
| 760 | 169.4 | 12.985 | 0.88 | 0.00 |
| 800 | 176.9 | 12.937 | 0.88 | 0.01 |
| 840 | 192.6 | 12.935 | 0.86 | 0.01 |
| 880 | 204.5 | 12.953 | 0.85 | 0.00 |
| 920 | 225.0 | 12.972 | 0.85 | 0.01 |
| 960 | 218.0 | 13.054 | 0.84 | 0.00 |
| 1000 | 232.6 | 13.032 | 0.83 | 0.01 |
| 1040 | 240.7 | 13.039 | 0.84 | 0.01 |
| 1080 | 267.0 | 13.109 | 0.79 | 0.01 |
| 1120 | 269.4 | 13.090 | 0.84 | 0.04 |
| 1160 | 274.2 | 13.092 | 0.86 | 0.02 |
| 1200 | 288.5 | 13.123 | 0.84 | 0.01 |
| 1240 | 298.7 | 13.127 | 0.83 | 0.00 |
| 1280 | 320.0 | 13.124 | 0.83 | 0.00 |
| 1320 | 335.2 | 13.242 | 0.82 | 0.01 |
| 1360 | 353.0 | 13.329 | 0.80 | 0.03 |
| 1400 | 365.1 | 13.250 | 0.80 | 0.01 |
| 1440 | 365.2 | 13.385 | 0.78 | 0.02 |
| 1480 | 366.6 | 13.285 | 0.81 | 0.01 |
| 1520 | 395.3 | 13.363 | 0.77 | 0.02 |
| 1560 | 409.6 | 13.438 | 0.77 | 0.01 |
| 1600 | 421.5 | 13.366 | 0.79 | 0.01 |
| 1640 | 437.6 | 13.444 | 0.76 | 0.01 |
| 1680 | 435.5 | 13.432 | 0.76 | 0.02 |
| 1720 | 446.5 | 13.611 | 0.74 | 0.01 |
| 1760 | 467.3 | 13.486 | 0.76 | 0.02 |
| 1800 | 455.4 | 13.511 | 0.76 | 0.01 |
| 1840 | 507.8 | 13.565 | 0.75 | 0.01 |
| 1880 | 503.5 | 13.690 | 0.69 | 0.02 |
| 1920 | 485.8 | 13.540 | 0.75 | 0.03 |
| 1960 | 520.2 | 13.612 | 0.70 | 0.04 |
| 2000 | 538.9 | 13.814 | 0.68 | 0.07 |
| 2040 | 557.6 | 13.786 | 0.70 | 0.06 |
| 2080 | 580.9 | 13.906 | 0.66 | 0.06 |
| 2120 | 584.5 | 13.926 | 0.65 | 0.05 |
| 2160 | 609.2 | 13.994 | 0.61 | 0.16 |
| 2200 | 645.0 | 14.361 | 0.57 | 0.11 |
| 2240 | 672.9 | 14.717 | 0.48 | 0.14 |
| 2280 | 695.6 | 15.112 | 0.42 | 0.53 |
| 2320 | 723.6 | 14.993 | 0.39 | 0.85 |
| 2360 | 726.4 | 15.186 | 0.37 | 0.57 |
| 2400 | 772.6 | 15.757 | 0.26 | 1.44 |
| 2440 | 804.9 | 15.983 | 0.29 | 1.73 |
| 2480 | 824.7 | 16.177 | 0.28 | 2.05 |
| 2520 | 880.1 | 16.692 | 0.19 | 2.99 |
| 2560 | 955.3 | 17.617 | 0.07 | 3.75 |
| 2600 | 1032.6 | 18.820 | 0.01 | 7.16 |
| 2640 | 1067.1 | 19.523 | 0.00 | 12.46 |
| 2680 | 1083.9 | 19.515 | 0.00 | 17.12 |
| 2720 | 1104.5 | 20.624 | 0.00 | 15.81 |

Read in the same way, the runs give:

| Run | Order lost (K) | Flows (K) |
| --- | --- | --- |
| 1 | 2440 | 2440 |
| 2 | 2360 | 2400 |
| 3 | 2520 | 2440 |

Over 3 independent heating runs the order was lost at 2440 ± 46 K. That error is the runs' scatter, and leaves out the potential's own. It is the standard error of the mean, or half the step between rows if that is larger.

### The crystal beside its own melt

A second copy of the box was melted, and cooled to 1760 K. That melt and the crystal were each followed there for 8 ps at zero pressure. The enthalpy is from the crystal at rest. Errors are from five blocks, and are doubled, since blocks so short are correlated.

|  | Enthalpy (meV/atom) | V (Å³/atom) |
| --- | --- | --- |
| Crystal | 496.9 ± 4.5 | 13.558 ± 0.094 |
| Melt | 705.7 ± 19.6 | 16.290 ± 0.174 |

So the heat of melting at that temperature is 705.7 − 496.9 = 209 ± 20 meV per atom, and the volume changes by 16.290/13.558 − 1 = 20%. A melt that is thick at that temperature may not have had time to settle, which those errors leave out.

A surface takes away the barrier to melting, so such a melt was stacked on a slab of the crystal 25.1 Å thick, cut across the a axis where that leaves the least dipole. That gave 960 atoms, 41.3 Å long, with two interfaces of 344 Å². Copies settled for 4 ps at each temperature and then ran for 40 ps at zero pressure. Melting takes up heat and freezing gives it out, so the enthalpy shows which side grows. The table has it in meV per atom, from the mean of each run's first three values.

| Time (ps) | 1410 K | 1590 K | 1760 K | 1940 K | 2120 K | 2290 K |
| --- | --- | --- | --- | --- | --- | --- |
| 1 | 6.5 | 9.9 | -6.2 | -9.9 | -7.9 | -15.7 |
| 3 | 0.7 | -0.4 | 0.0 | 0.8 | 7.0 | 9.8 |
| 5 | -7.2 | -9.6 | 6.2 | 9.1 | 0.9 | 5.9 |
| 7 | -11.2 | -15.0 | 0.4 | 8.2 | 29.7 | 27.5 |
| 9 | -11.3 | -19.1 | 0.2 | 5.0 | 55.3 | 56.9 |
| 11 | -8.0 | -23.7 | -5.8 | -4.0 | 47.6 | 97.2 |
| 13 | -9.8 | -26.2 | 18.5 | 3.3 | 58.1 | 93.5 |
| 15 | -9.2 | -16.8 | 13.4 | -0.7 | 71.2 | 105.8 |
| 17 | -8.4 | -28.8 | 8.4 | -0.3 | 65.4 | 119.2 |
| 19 | -11.5 | -29.9 | 12.6 | 1.8 | 72.0 | 121.2 |
| 21 | -11.9 | -27.2 | 1.7 | -1.0 | 86.3 | 119.3 |
| 23 | -21.1 | -17.6 | 7.8 | 13.2 | 95.4 | 126.2 |
| 25 | -22.1 | -15.7 | -7.2 | 5.6 | 87.8 | 129.3 |
| 27 | -14.4 | -23.8 | 6.2 | 4.7 | 97.3 | 130.8 |
| 29 | -12.8 | -19.9 | 9.1 | 16.4 | 95.3 | 149.3 |
| 31 | -24.4 | -23.0 | -6.6 | 31.1 | 115.9 | 124.1 |
| 33 | -20.7 | -19.8 | -3.0 | 21.2 | 118.5 | 132.1 |
| 35 | -19.4 | -37.9 | -5.5 | 14.3 | 136.0 | 133.5 |
| 37 | -11.4 | -29.6 | -1.4 | 8.5 | 129.4 | 133.2 |
| 39 | -18.1 | -12.2 | 8.7 | 22.5 | 148.9 | 115.5 |

The mean of the last three values, over the heat of melting of 209 meV per atom, is the run's rise, which is about the share of the box that melted between those times. It misses what melted sooner, so it can be small in a hot run whose slab has gone. Its error is from the scatter between successive values, taken 1.6 times since they are correlated. The table also gives the share of each element's atoms in the slab that ended within 1.5 Å of where they began, and the share of the melt's atoms within 0.7 Å of the crystal's lattice, carried on beyond its faces, at the start and at the end. A run melts if its rise is over 6% and over twice its error. If instead no element kept 30% of its places, its slab counts as gone, by melting while it settled, provided that a colder run melted. Otherwise it has only left its places, as sliding would do too. It grows if half the melt ends on the lattice, or if the enthalpy fell by 6% and the share on the lattice rose by 10 points, since a cold melt also gives out heat by relaxing.

| T (K) | Rise (%) | O kept (%) | Ga kept (%) | Ir kept (%) | Pb kept (%) | Melt on the lattice (%) | Verdict |
| --- | --- | --- | --- | --- | --- | --- | --- |
| 1410 | -8 ± 2 | 92 | 100 | 100 | 70 | 9 to 6 | steady |
| 1590 | -13 ± 4 | 93 | 98 | 98 | 76 | 11 to 10 | steady |
| 1760 | 0 ± 4 | 86 | 95 | 95 | 60 | 8 to 8 | steady |
| 1940 | 7 ± 4 | 70 | 83 | 84 | 32 | 6 to 8 | steady |
| 2120 | 66 ± 5 | 3 | 5 | 6 | 4 | 6 to 3 | melts |
| 2290 | 61 ± 7 | 1 | 0 | 0 | 0 | 2 to 3 | melts |

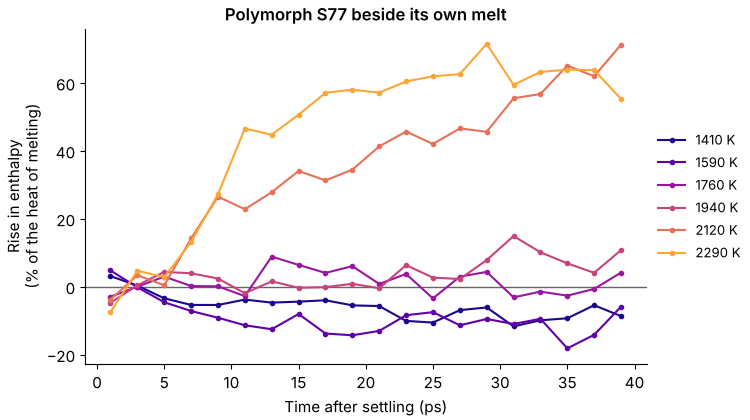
The enthalpy of a box of polymorph S77 and its melt against time, at 6 temperatures, from each run's start and as a share of the heat of melting. A rising line is melting, and a falling one is growth or a relaxing melt. A level line is a slab that neither melts nor grows, or one that has already gone.

Beside its own melt it melted from 2120 K, and at 1940 K did not clearly melt in 40 ps. It was never seen to grow, so the melting point may be well below 2120 K, and below runs in which the slab stood. A complex crystal grows far more slowly than it melts, and a slab this thin can melt a little below the bulk. This is melting to a liquid of the same composition, and a real sample may first split into other compounds, which takes longer than any of these runs.

### Runs at fixed temperatures

Independent runs began from the crystal at rest. Each settled for 10 ps and was measured for 20 ps at zero pressure, and then ran for 20 ps in its mean cell with a weak thermostat, so that the vibrations are undisturbed. The temperatures were chosen from the runs above. The enthalpy is measured from the crystal at rest, and errors are from five blocks.

| T set (K) | T found (K) | Enthalpy (meV/atom) | V (Å³/atom) | a (Å) | b (Å) | c (Å) | α (°) | β (°) | γ (°) |
| --- | --- | --- | --- | --- | --- | --- | --- | --- | --- |
| 300 | 297 | 76.8 ± 0.9 | 12.753 ± 0.004 | 3.174 ± 0.001 | 12.621 ± 0.010 | 13.402 ± 0.011 | 74.03 ± 0.06 | 83.28 ± 0.08 | 82.74 ± 0.04 |
| 675 | 671 | 175.6 ± 1.6 | 12.922 ± 0.007 | 3.181 ± 0.002 | 12.711 ± 0.008 | 13.428 ± 0.006 | 74.44 ± 0.10 | 83.33 ± 0.15 | 82.74 ± 0.10 |
| 1050 | 1047 | 280.7 ± 2.8 | 13.129 ± 0.024 | 3.175 ± 0.002 | 12.807 ± 0.016 | 13.522 ± 0.037 | 75.26 ± 0.25 | 83.19 ± 0.19 | 82.71 ± 0.20 |
| 1400 | 1374 | 374.0 ± 7.3 | 13.257 ± 0.035 | 3.181 ± 0.002 | 12.906 ± 0.015 | 13.529 ± 0.034 | 75.32 ± 0.28 | 83.89 ± 0.09 | 81.82 ± 0.24 |
| 1775 | 1762 | 500.2 ± 3.5 | 13.676 ± 0.033 | 3.175 ± 0.005 | 12.934 ± 0.040 | 13.810 ± 0.019 | 77.53 ± 0.37 | 83.26 ± 0.21 | 83.06 ± 0.38 |

A run that is still changing shows a drift. These are successive tenths of each measured stretch, as the enthalpy in meV per atom and V in Å³ per atom.

| Tenth | 300 K | 675 K | 1050 K | 1400 K | 1775 K |
| --- | --- | --- | --- | --- | --- |
| 1 | 78.1, 12.750 | 172.9, 12.905 | 285.4, 13.173 | 359.1, 13.162 | 506.7, 13.644 |
| 2 | 74.8, 12.781 | 172.6, 12.922 | 280.0, 13.205 | 368.6, 13.238 | 505.1, 13.632 |
| 3 | 75.7, 12.724 | 174.0, 12.937 | 279.9, 13.149 | 371.0, 13.196 | 500.1, 13.764 |
| 4 | 74.3, 12.757 | 174.6, 12.901 | 289.3, 13.176 | 352.6, 13.180 | 497.0, 13.706 |
| 5 | 75.2, 12.746 | 178.5, 12.931 | 299.5, 13.146 | 377.3, 13.290 | 501.4, 13.721 |
| 6 | 75.6, 12.758 | 185.3, 12.969 | 274.4, 13.118 | 392.7, 13.455 | 518.9, 13.827 |
| 7 | 78.4, 12.749 | 173.3, 12.944 | 280.5, 13.137 | 409.0, 13.314 | 496.6, 13.618 |
| 8 | 81.1, 12.757 | 173.6, 12.880 | 276.5, 13.098 | 385.7, 13.285 | 485.1, 13.613 |
| 9 | 77.3, 12.755 | 177.5, 12.897 | 271.7, 13.022 | 357.1, 13.203 | 485.0, 13.545 |
| 10 | 77.5, 12.753 | 174.1, 12.936 | 270.0, 13.070 | 367.1, 13.243 | 506.0, 13.687 |

Straight lines were put through the runs at 300, 675, 1050 and 1400 K. They take the two coldest runs, and further ones for as long as the framework stands, no element diffuses and the relaxed frame stays within 3 meV per atom of the coldest's (below). A line's slope is Σ (T − T̄) y / Σ (T − T̄)², where T is the temperature found and Σ (T − T̄)² = 651205 K². With y = ln V, the volume's expansion is 23.880/651205 = 37 ± 2 × 10⁻⁶/K. The same for a, b and c gives 1 ± 2, 21 ± 1 and 10 ± 2 × 10⁻⁶/K. With y the enthalpy in meV, the heat capacity is 179867/651205 = 0.2762 meV/K per atom, or 3.21 ± 0.07 k. The errors are from the blocks' errors, or from the points' scatter about the line where that is larger. These are means over that range with classical nuclei, and a classical harmonic crystal has exactly 3 k.

### Whether it survives

The last frame of each run was relaxed at 0 K, cell and all. A crystal that only vibrated returns to its starting energy, one that gathered defects ends above it, and an end below it is a lower structure or distortion that this box can hold. The framework counts as standing if the order's mean over the atoms is over 0.2 and some element's is over 0.3.

| T (K) | O order | Ga order | Ir order | Pb order | Mean order | Relaxed energy (meV/atom) | Relaxed V (Å³/atom) | Atoms off their sites |
| --- | --- | --- | --- | --- | --- | --- | --- | --- |
| 300 | 0.97 | 0.98 | 1.00 | 0.91 | 0.97 | -1.1 | 12.660 | 0 |
| 675 | 0.90 | 0.95 | 0.98 | 0.75 | 0.89 | -3.1 | 12.669 | 5 Pb |
| 1050 | 0.86 | 0.91 | 0.96 | 0.71 | 0.86 | -1.0 | 12.747 | 1 Ga, 5 Pb |
| 1400 | 0.79 | 0.90 | 0.95 | 0.70 | 0.81 | -1.3 | 12.712 | 1 Ga, 5 Pb |
| 1775 | 0.63 | 0.79 | 0.88 | 0.44 | 0.66 | 16.4 | 12.885 | 11 O, 2 Ga, 4 Ir, 15 Pb |

The framework stood for 50 ps at 300, 675, 1050, 1400 and 1775 K. That from 675 K ended 3.1 meV per atom below the starting structure, with 5 atoms more than 0.7 Å from any starting site of their element, and 300, 1050 and 1400 K gave a lower state too. That from 1775 K ended 16.4 meV per atom above the starting structure, with 32 atoms more than 0.7 Å from any starting site of their element. Pb changed place at 1775 K without travelling far, whether by hops, by groups that turn or by a part that slid.

### Thermal motion

The atoms' paths were followed over the last 40 ps of each run.

The mean squared displacement of O, in Å²:

| Time (ps) | 300 K | 675 K | 1050 K | 1400 K | 1775 K |
| --- | --- | --- | --- | --- | --- |
| 0.05 | 0.029 | 0.068 | 0.109 | 0.151 | 0.211 |
| 0.10 | 0.032 | 0.075 | 0.126 | 0.175 | 0.260 |
| 0.15 | 0.036 | 0.085 | 0.141 | 0.199 | 0.298 |
| 0.25 | 0.039 | 0.095 | 0.160 | 0.224 | 0.348 |
| 0.45 | 0.040 | 0.103 | 0.172 | 0.242 | 0.403 |
| 0.75 | 0.042 | 0.109 | 0.186 | 0.255 | 0.454 |
| 1.35 | 0.037 | 0.098 | 0.171 | 0.243 | 0.483 |
| 2.30 | 0.038 | 0.105 | 0.175 | 0.247 | 0.486 |
| 4.00 | 0.036 | 0.104 | 0.178 | 0.244 | 0.555 |
| 6.00 | 0.037 | 0.101 | 0.182 | 0.239 | 0.589 |
| 8.00 | 0.038 | 0.099 | 0.180 | 0.247 | 0.614 |
| 10.00 | 0.037 | 0.102 | 0.173 | 0.245 | 0.642 |
| 12.00 | 0.037 | 0.100 | 0.179 | 0.237 | 0.693 |
| 14.00 | 0.038 | 0.105 | 0.173 | 0.246 | 0.720 |
| 16.00 | 0.039 | 0.108 | 0.168 | 0.239 | 0.756 |

The mean squared displacement of Ga, in Å²:

| Time (ps) | 300 K | 675 K | 1050 K | 1400 K | 1775 K |
| --- | --- | --- | --- | --- | --- |
| 0.05 | 0.017 | 0.040 | 0.064 | 0.085 | 0.112 |
| 0.10 | 0.031 | 0.074 | 0.124 | 0.171 | 0.233 |
| 0.15 | 0.028 | 0.073 | 0.126 | 0.184 | 0.261 |
| 0.25 | 0.030 | 0.075 | 0.131 | 0.195 | 0.286 |
| 0.45 | 0.032 | 0.084 | 0.152 | 0.228 | 0.341 |
| 0.75 | 0.032 | 0.091 | 0.169 | 0.250 | 0.388 |
| 1.35 | 0.028 | 0.084 | 0.163 | 0.253 | 0.420 |
| 2.30 | 0.029 | 0.093 | 0.172 | 0.270 | 0.405 |
| 4.00 | 0.028 | 0.093 | 0.194 | 0.270 | 0.451 |
| 6.00 | 0.028 | 0.089 | 0.202 | 0.262 | 0.437 |
| 8.00 | 0.029 | 0.087 | 0.201 | 0.268 | 0.429 |
| 10.00 | 0.029 | 0.091 | 0.218 | 0.284 | 0.441 |
| 12.00 | 0.027 | 0.083 | 0.224 | 0.249 | 0.458 |
| 14.00 | 0.028 | 0.087 | 0.220 | 0.287 | 0.488 |
| 16.00 | 0.031 | 0.092 | 0.220 | 0.243 | 0.486 |

The mean squared displacement of Ir, in Å²:

| Time (ps) | 300 K | 675 K | 1050 K | 1400 K | 1775 K |
| --- | --- | --- | --- | --- | --- |
| 0.05 | 0.007 | 0.016 | 0.026 | 0.035 | 0.046 |
| 0.10 | 0.016 | 0.037 | 0.060 | 0.083 | 0.112 |
| 0.15 | 0.018 | 0.044 | 0.074 | 0.103 | 0.144 |
| 0.25 | 0.020 | 0.047 | 0.081 | 0.112 | 0.164 |
| 0.45 | 0.021 | 0.055 | 0.091 | 0.126 | 0.197 |
| 0.75 | 0.022 | 0.062 | 0.106 | 0.140 | 0.233 |
| 1.35 | 0.019 | 0.052 | 0.092 | 0.129 | 0.243 |
| 2.30 | 0.019 | 0.057 | 0.094 | 0.130 | 0.227 |
| 4.00 | 0.018 | 0.056 | 0.097 | 0.129 | 0.245 |
| 6.00 | 0.018 | 0.055 | 0.099 | 0.127 | 0.252 |
| 8.00 | 0.020 | 0.052 | 0.100 | 0.128 | 0.240 |
| 10.00 | 0.019 | 0.052 | 0.095 | 0.123 | 0.243 |
| 12.00 | 0.020 | 0.053 | 0.093 | 0.127 | 0.251 |
| 14.00 | 0.018 | 0.055 | 0.093 | 0.131 | 0.261 |
| 16.00 | 0.021 | 0.059 | 0.088 | 0.124 | 0.246 |

The mean squared displacement of Pb, in Å²:

| Time (ps) | 300 K | 675 K | 1050 K | 1400 K | 1775 K |
| --- | --- | --- | --- | --- | --- |
| 0.05 | 0.009 | 0.019 | 0.031 | 0.041 | 0.052 |
| 0.10 | 0.029 | 0.066 | 0.106 | 0.143 | 0.181 |
| 0.15 | 0.052 | 0.122 | 0.194 | 0.265 | 0.339 |
| 0.25 | 0.084 | 0.205 | 0.333 | 0.460 | 0.613 |
| 0.45 | 0.098 | 0.267 | 0.445 | 0.615 | 0.866 |
| 0.75 | 0.096 | 0.262 | 0.478 | 0.648 | 0.993 |
| 1.35 | 0.079 | 0.268 | 0.494 | 0.712 | 1.120 |
| 2.30 | 0.081 | 0.308 | 0.572 | 0.830 | 1.188 |
| 4.00 | 0.084 | 0.325 | 0.664 | 0.968 | 1.385 |
| 6.00 | 0.078 | 0.331 | 0.702 | 1.025 | 1.565 |
| 8.00 | 0.087 | 0.350 | 0.791 | 1.192 | 1.618 |
| 10.00 | 0.084 | 0.359 | 0.852 | 1.229 | 1.744 |
| 12.00 | 0.089 | 0.386 | 0.854 | 1.296 | 1.921 |
| 14.00 | 0.085 | 0.402 | 0.858 | 1.331 | 2.187 |
| 16.00 | 0.081 | 0.438 | 0.830 | 1.300 | 2.308 |

U is the variance of an atom's position along one direction, for the atoms that kept to one site, with their mean position over each picosecond within 1 Å of it, and B = 8π²U is the thermal factor that diffraction would measure. Their errors are from the scatter among copies of one site, and from how far the run was off its temperature, and are doubled, since the copies don't move independently. The counts and the furthest move compare an atom's mean position in the last picosecond with that in the first, so they leave out vibration and fast turning. D is a sixth of the slope of the mean squared displacement, between a tenth and four tenths of the run. It is resolved if it's over three times its error, from resampling the atoms, and ten atoms went beyond 2 Å, or if it's over twice its error and five went beyond 6 Å. The element then diffuses if two went beyond 6 Å, and otherwise D is an upper limit. Short of that, it changes place if any atom went beyond 2 Å, and strays if over a quarter of its atoms didn't keep to one site. Otherwise it vibrates, off its site if half its atoms ended over 0.5 Å from any.

| T (K) | Element | Atoms | Kept one site | Median from a site (Å) | U (Å²) | B (Å²) | Over 2 Å | Over 6 Å | Furthest (Å) | D (cm²/s) | Verdict |
| --- | --- | --- | --- | --- | --- | --- | --- | --- | --- | --- | --- |
| 300 | O | 192 | 192 | 0.05 | 0.0063 ± 0.0001 | 0.50 ± 0.01 | 0 | 0 | 0.1 | not resolved | vibrates |
| 300 | Ga | 32 | 32 | 0.04 | 0.0048 ± 0.0001 | 0.38 ± 0.01 | 0 | 0 | 0.0 | not resolved | vibrates |
| 300 | Ir | 48 | 48 | 0.04 | 0.0032 ± 0.0001 | 0.25 ± 0.01 | 0 | 0 | 0.1 | not resolved | vibrates |
| 300 | Pb | 48 | 48 | 0.16 | 0.0140 ± 0.0008 | 1.11 ± 0.06 | 0 | 0 | 0.3 | not resolved | vibrates |
| 675 | O | 192 | 192 | 0.12 | 0.0169 ± 0.0003 | 1.34 ± 0.03 | 0 | 0 | 0.6 | not resolved | vibrates |
| 675 | Ga | 32 | 31 | 0.13 | 0.0144 ± 0.0011 | 1.14 ± 0.09 | 0 | 0 | 0.3 | not resolved | vibrates |
| 675 | Ir | 48 | 48 | 0.11 | 0.0089 ± 0.0004 | 0.71 ± 0.03 | 0 | 0 | 0.2 | not resolved | vibrates |
| 675 | Pb | 48 | 40 | 0.24 | 0.0506 ± 0.0033 | 3.99 ± 0.26 | 1 | 0 | 2.0 | not resolved | changes place |
| 1050 | O | 192 | 192 | 0.15 | 0.0301 ± 0.0003 | 2.38 ± 0.02 | 0 | 0 | 0.8 | not resolved | vibrates |
| 1050 | Ga | 32 | 27 | 0.13 | 0.0253 ± 0.0008 | 2.00 ± 0.06 | 0 | 0 | 1.2 | not resolved | vibrates |
| 1050 | Ir | 48 | 48 | 0.14 | 0.0162 ± 0.0003 | 1.28 ± 0.02 | 0 | 0 | 0.4 | not resolved | vibrates |
| 1050 | Pb | 48 | 32 | 0.38 | 0.0771 ± 0.0037 | 6.09 ± 0.29 | 4 | 0 | 2.9 | not resolved | changes place |
| 1400 | O | 192 | 192 | 0.13 | 0.0409 ± 0.0015 | 3.23 ± 0.12 | 0 | 0 | 0.6 | not resolved | vibrates |
| 1400 | Ga | 32 | 28 | 0.14 | 0.0369 ± 0.0019 | 2.92 ± 0.15 | 0 | 0 | 0.5 | not resolved | vibrates |
| 1400 | Ir | 48 | 48 | 0.10 | 0.0213 ± 0.0008 | 1.68 ± 0.07 | 0 | 0 | 0.3 | not resolved | vibrates |
| 1400 | Pb | 48 | 31 | 0.32 | 0.1015 ± 0.0045 | 8.01 ± 0.35 | 0 | 0 | 1.4 | not resolved | strays |
| 1775 | O | 192 | 151 | 0.24 | 0.0589 ± 0.0012 | 4.65 ± 0.10 | 10 | 0 | 5.6 | not resolved | changes place |
| 1775 | Ga | 32 | 23 | 0.24 | 0.0593 ± 0.0029 | 4.68 ± 0.23 | 0 | 0 | 1.3 | not resolved | strays |
| 1775 | Ir | 48 | 45 | 0.19 | 0.0382 ± 0.0029 | 3.01 ± 0.23 | 0 | 0 | 0.9 | not resolved | vibrates |
| 1775 | Pb | 48 | 6 | 0.53 | 0.1321 ± 0.0091 | 10.43 ± 0.72 | 10 | 0 | 4.0 | at most 1.29e-6 ± 2.53e-7 | changes place |

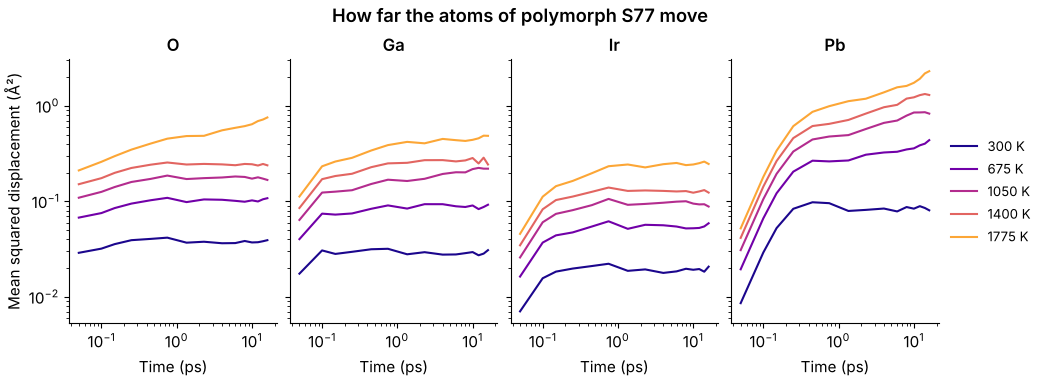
Each element's mean squared displacement against time in polymorph S77, with no defects put in. A level line is bounded motion, such as vibration or a group's turning, and one that keeps rising is hopping, diffusion or the sliding of layers or chains.

### Radial distributions

g(r) is the density of one element's atoms at a distance r from another's, over their mean density. It was gathered in the mean cell in steps of 0.05 Å, and is printed in steps of 0.1 Å from the first that isn't empty.

At 300 K:

| r (Å) | O–O | O–Ga | O–Ir | O–Pb | Ga–Ga | Ga–Ir | Ga–Pb | Ir–Ir | Ir–Pb | Pb–Pb |
| --- | --- | --- | --- | --- | --- | --- | --- | --- | --- | --- |
| 1.75 | 0 | 0.88 | 0 | 0 | 0 | 0 | 0 | 0 | 0 | 0 |
| 1.85 | 0 | 10.54 | 0.76 | 0 | 0 | 0 | 0 | 0 | 0 | 0 |
| 1.95 | 0 | 6.06 | 10.17 | 0 | 0 | 0 | 0 | 0 | 0 | 0 |
| 2.05 | 0 | 2.40 | 12.17 | 0.05 | 0 | 0 | 0 | 0 | 0 | 0 |
| 2.15 | 0 | 1.10 | 1.91 | 0.83 | 0 | 0 | 0 | 0 | 0 | 0 |
| 2.25 | 0 | 0.46 | 0.05 | 2.21 | 0 | 0 | 0 | 0 | 0 | 0 |
| 2.35 | 0.17 | 0.17 | 0 | 2.67 | 0 | 0 | 0 | 0 | 0 | 0 |
| 2.45 | 0.57 | 0.10 | 0 | 2.28 | 0 | 0 | 0 | 0 | 0 | 0 |
| 2.55 | 0.90 | 0.13 | 0 | 2.08 | 0 | 0 | 0 | 0 | 0 | 0 |
| 2.65 | 1.69 | 0.17 | 0 | 1.91 | 0 | 0 | 0 | 0 | 0 | 0 |
| 2.75 | 3.41 | 0.27 | 0 | 1.75 | 0 | 0 | 0.01 | 0 | 0 | 0 |
| 2.85 | 3.97 | 0.52 | 0 | 1.29 | 0 | 0 | 0.01 | 0 | 0 | 0 |
| 2.95 | 2.68 | 0.87 | 0 | 1.04 | 0.13 | 0.16 | 0.09 | 0 | 0.02 | 0.04 |
| 3.05 | 1.93 | 0.73 | 0.02 | 0.86 | 2.43 | 0.91 | 0.36 | 0.42 | 0.09 | 1.28 |
| 3.15 | 2.14 | 0.50 | 0.08 | 0.78 | 10.66 | 2.74 | 1.07 | 9.44 | 0.34 | 5.04 |
| 3.25 | 1.41 | 0.54 | 0.22 | 0.62 | 6.64 | 4.81 | 2.47 | 3.56 | 0.78 | 4.61 |
| 3.35 | 0.57 | 0.67 | 0.39 | 0.43 | 2.30 | 8.71 | 3.23 | 0.08 | 1.57 | 1.72 |
| 3.45 | 0.29 | 0.81 | 0.64 | 0.28 | 3.84 | 6.66 | 3.26 | 4.37 | 2.95 | 0.77 |
| 3.55 | 0.17 | 1.40 | 0.89 | 0.26 | 2.10 | 1.67 | 2.54 | 6.03 | 2.67 | 0.95 |
| 3.65 | 0.16 | 2.32 | 1.83 | 0.38 | 0.44 | 0.14 | 2.27 | 0.49 | 1.83 | 1.08 |
| 3.75 | 0.20 | 2.31 | 2.93 | 0.56 | 0.05 | 0 | 1.83 | 0 | 1.70 | 1.27 |
| 3.85 | 0.31 | 0.91 | 1.79 | 0.80 | 0.01 | 0 | 1.26 | 0 | 1.81 | 1.41 |
| 3.95 | 0.87 | 0.23 | 0.64 | 1.14 | 0 | 0 | 0.65 | 0 | 1.56 | 1.61 |
| 4.05 | 1.12 | 0.33 | 0.36 | 1.34 | 0 | 0 | 0.23 | 0 | 1.39 | 1.91 |
| 4.15 | 0.75 | 0.77 | 0.33 | 1.25 | 0 | 0 | 0.10 | 0 | 1.58 | 1.81 |
| 4.25 | 0.61 | 1.13 | 0.46 | 1.04 | 0 | 0.07 | 0.20 | 0 | 1.83 | 1.49 |
| 4.35 | 0.61 | 1.16 | 0.83 | 0.90 | 0 | 0.44 | 0.40 | 0 | 1.47 | 1.04 |
| 4.45 | 0.66 | 1.10 | 0.85 | 0.82 | 0 | 1.01 | 0.75 | 0 | 1.32 | 0.83 |
| 4.55 | 0.73 | 1.06 | 0.93 | 0.77 | 0 | 1.42 | 0.90 | 0 | 1.37 | 0.77 |
| 4.65 | 0.81 | 1.04 | 1.36 | 0.75 | 0.01 | 1.52 | 0.71 | 0 | 1.12 | 0.69 |
| 4.75 | 0.88 | 1.38 | 1.81 | 0.87 | 0.02 | 0.40 | 0.67 | 0 | 0.77 | 0.47 |
| 4.85 | 1.06 | 1.79 | 2.19 | 1.12 | 0.30 | 0.09 | 0.71 | 0 | 0.67 | 0.42 |
| 4.95 | 1.24 | 1.46 | 2.00 | 1.46 | 0.80 | 0.25 | 0.79 | 0.03 | 0.64 | 0.41 |
| 5.05 | 1.42 | 0.93 | 0.58 | 1.76 | 1.34 | 0.31 | 0.60 | 0.26 | 0.53 | 0.51 |
| 5.15 | 1.54 | 0.99 | 0.25 | 1.91 | 1.02 | 0.25 | 0.26 | 0.41 | 0.50 | 0.58 |
| 5.25 | 1.80 | 0.99 | 0.51 | 1.73 | 0.72 | 0.30 | 0.12 | 0.17 | 0.46 | 0.48 |
| 5.35 | 1.91 | 0.93 | 1.07 | 1.40 | 0.75 | 0.48 | 0.23 | 0.19 | 0.44 | 0.27 |
| 5.45 | 1.50 | 0.72 | 0.75 | 1.09 | 0.69 | 1.77 | 0.63 | 0.48 | 0.41 | 0.15 |
| 5.55 | 1.09 | 0.67 | 0.48 | 0.92 | 0.79 | 3.59 | 1.41 | 0.87 | 0.78 | 0.11 |
| 5.65 | 0.80 | 0.85 | 0.51 | 0.80 | 1.30 | 3.43 | 1.96 | 2.92 | 1.31 | 0.12 |
| 5.75 | 0.67 | 0.76 | 0.76 | 0.74 | 1.05 | 1.34 | 1.65 | 2.77 | 1.37 | 0.19 |
| 5.85 | 0.58 | 0.42 | 1.09 | 0.72 | 1.39 | 0.63 | 1.24 | 0.94 | 1.41 | 0.45 |
| 5.95 | 0.50 | 0.39 | 1.39 | 0.70 | 2.01 | 0.60 | 0.93 | 0.78 | 1.50 | 0.78 |

At 675 K:

| r (Å) | O–O | O–Ga | O–Ir | O–Pb | Ga–Ga | Ga–Ir | Ga–Pb | Ir–Ir | Ir–Pb | Pb–Pb |
| --- | --- | --- | --- | --- | --- | --- | --- | --- | --- | --- |
| 1.65 | 0 | 0.01 | 0 | 0 | 0 | 0 | 0 | 0 | 0 | 0 |
| 1.75 | 0 | 1.98 | 0.04 | 0 | 0 | 0 | 0 | 0 | 0 | 0 |
| 1.85 | 0 | 8.61 | 1.48 | 0 | 0 | 0 | 0 | 0 | 0 | 0 |
| 1.95 | 0 | 6.30 | 9.14 | 0.01 | 0 | 0 | 0 | 0 | 0 | 0 |
| 2.05 | 0 | 2.57 | 10.64 | 0.22 | 0 | 0 | 0 | 0 | 0 | 0 |
| 2.15 | 0 | 1.22 | 3.43 | 1.19 | 0 | 0 | 0 | 0 | 0 | 0 |
| 2.25 | 0.02 | 0.63 | 0.42 | 2.32 | 0 | 0 | 0 | 0 | 0 | 0 |
| 2.35 | 0.19 | 0.34 | 0.04 | 2.42 | 0 | 0 | 0 | 0 | 0 | 0 |
| 2.45 | 0.58 | 0.22 | 0 | 2.27 | 0 | 0 | 0 | 0 | 0 | 0 |
| 2.55 | 1.05 | 0.20 | 0 | 1.91 | 0 | 0 | 0 | 0 | 0 | 0 |
| 2.65 | 1.98 | 0.25 | 0 | 1.65 | 0 | 0 | 0 | 0 | 0 | 0 |
| 2.75 | 3.01 | 0.29 | 0 | 1.37 | 0 | 0.01 | 0 | 0 | 0 | 0 |
| 2.85 | 3.33 | 0.39 | 0 | 1.21 | 0.08 | 0.07 | 0.03 | 0 | 0.01 | 0.06 |
| 2.95 | 2.79 | 0.58 | 0.01 | 1.00 | 0.72 | 0.30 | 0.12 | 0.05 | 0.06 | 0.35 |
| 3.05 | 2.21 | 0.60 | 0.03 | 0.88 | 3.40 | 1.38 | 0.39 | 1.43 | 0.17 | 1.83 |
| 3.15 | 2.01 | 0.60 | 0.10 | 0.81 | 8.30 | 2.82 | 1.03 | 6.73 | 0.35 | 3.59 |
| 3.25 | 1.48 | 0.67 | 0.21 | 0.67 | 5.95 | 4.62 | 1.83 | 4.90 | 0.82 | 3.82 |
| 3.35 | 0.77 | 0.76 | 0.42 | 0.53 | 3.80 | 6.84 | 2.70 | 0.90 | 1.57 | 2.46 |
| 3.45 | 0.36 | 1.05 | 0.68 | 0.49 | 2.82 | 6.15 | 3.14 | 3.25 | 2.18 | 1.54 |
| 3.55 | 0.21 | 1.49 | 1.02 | 0.47 | 1.85 | 2.83 | 2.78 | 4.99 | 2.28 | 1.12 |
| 3.65 | 0.19 | 1.86 | 1.70 | 0.52 | 1.14 | 0.72 | 2.19 | 2.03 | 2.16 | 1.33 |
| 3.75 | 0.22 | 1.77 | 2.27 | 0.61 | 0.59 | 0.17 | 1.65 | 0.23 | 1.93 | 1.44 |
| 3.85 | 0.40 | 1.18 | 1.80 | 0.76 | 0.10 | 0.03 | 1.12 | 0.01 | 1.91 | 1.36 |
| 3.95 | 0.79 | 0.63 | 0.95 | 1.01 | 0.03 | 0.01 | 0.92 | 0 | 1.87 | 1.52 |
| 4.05 | 0.99 | 0.50 | 0.52 | 1.15 | 0 | 0.02 | 0.64 | 0 | 1.79 | 1.44 |
| 4.15 | 0.78 | 0.69 | 0.38 | 1.10 | 0.01 | 0.04 | 0.60 | 0 | 1.65 | 1.53 |
| 4.25 | 0.63 | 0.96 | 0.49 | 1.07 | 0.01 | 0.16 | 0.58 | 0 | 1.47 | 1.34 |
| 4.35 | 0.60 | 1.14 | 0.69 | 0.96 | 0 | 0.42 | 0.55 | 0 | 1.23 | 1.20 |
| 4.45 | 0.69 | 1.12 | 0.90 | 0.91 | 0.01 | 0.81 | 0.64 | 0 | 1.23 | 0.95 |
| 4.55 | 0.75 | 1.05 | 1.09 | 0.90 | 0.01 | 1.32 | 0.62 | 0 | 1.17 | 0.86 |
| 4.65 | 0.82 | 1.12 | 1.42 | 0.86 | 0.11 | 1.24 | 0.59 | 0 | 0.98 | 0.67 |
| 4.75 | 0.90 | 1.40 | 1.68 | 0.96 | 0.18 | 0.76 | 0.50 | 0 | 0.97 | 0.70 |
| 4.85 | 0.98 | 1.60 | 1.96 | 1.17 | 0.46 | 0.32 | 0.46 | 0.02 | 0.75 | 0.59 |
| 4.95 | 1.14 | 1.34 | 1.81 | 1.46 | 0.58 | 0.30 | 0.40 | 0.06 | 0.64 | 0.52 |
| 5.05 | 1.34 | 1.09 | 0.98 | 1.58 | 0.67 | 0.27 | 0.39 | 0.17 | 0.61 | 0.44 |
| 5.15 | 1.57 | 0.99 | 0.41 | 1.61 | 0.78 | 0.28 | 0.32 | 0.30 | 0.53 | 0.37 |
| 5.25 | 1.77 | 0.97 | 0.48 | 1.48 | 0.89 | 0.32 | 0.43 | 0.23 | 0.49 | 0.34 |
| 5.35 | 1.76 | 0.87 | 0.74 | 1.34 | 0.88 | 0.66 | 0.50 | 0.30 | 0.47 | 0.29 |
| 5.45 | 1.50 | 0.73 | 0.83 | 1.12 | 1.03 | 1.69 | 0.88 | 0.49 | 0.61 | 0.27 |
| 5.55 | 1.16 | 0.71 | 0.67 | 1.01 | 1.00 | 2.72 | 1.16 | 1.03 | 0.89 | 0.30 |
| 5.65 | 0.92 | 0.76 | 0.65 | 0.92 | 0.97 | 3.00 | 1.55 | 2.24 | 1.22 | 0.32 |
| 5.75 | 0.76 | 0.78 | 0.77 | 0.83 | 1.32 | 1.93 | 1.55 | 2.45 | 1.26 | 0.45 |
| 5.85 | 0.63 | 0.67 | 0.94 | 0.80 | 1.35 | 1.00 | 1.29 | 1.54 | 1.40 | 0.57 |
| 5.95 | 0.59 | 0.61 | 1.10 | 0.80 | 1.58 | 0.81 | 1.09 | 0.98 | 1.40 | 0.87 |

At 1050 K:

| r (Å) | O–O | O–Ga | O–Ir | O–Pb | Ga–Ga | Ga–Ir | Ga–Pb | Ir–Ir | Ir–Pb | Pb–Pb |
| --- | --- | --- | --- | --- | --- | --- | --- | --- | --- | --- |
| 1.65 | 0 | 0.10 | 0 | 0 | 0 | 0 | 0 | 0 | 0 | 0 |
| 1.75 | 0 | 2.51 | 0.14 | 0 | 0 | 0 | 0 | 0 | 0 | 0 |
| 1.85 | 0 | 7.50 | 2.03 | 0 | 0 | 0 | 0 | 0 | 0 | 0 |
| 1.95 | 0 | 6.12 | 8.38 | 0.02 | 0 | 0 | 0 | 0 | 0 | 0 |
| 2.05 | 0 | 3.03 | 9.57 | 0.38 | 0 | 0 | 0 | 0 | 0 | 0 |
| 2.15 | 0 | 1.36 | 4.21 | 1.37 | 0 | 0 | 0 | 0 | 0 | 0 |
| 2.25 | 0.04 | 0.76 | 0.92 | 2.12 | 0 | 0 | 0 | 0 | 0 | 0 |
| 2.35 | 0.20 | 0.42 | 0.15 | 2.39 | 0 | 0 | 0 | 0 | 0 | 0 |
| 2.45 | 0.63 | 0.29 | 0.02 | 2.03 | 0 | 0 | 0 | 0 | 0 | 0 |
| 2.55 | 1.22 | 0.26 | 0 | 1.80 | 0 | 0 | 0 | 0 | 0 | 0 |
| 2.65 | 2.05 | 0.30 | 0 | 1.47 | 0.02 | 0.01 | 0 | 0 | 0 | 0.01 |
| 2.75 | 2.70 | 0.33 | 0 | 1.32 | 0.07 | 0.02 | 0.02 | 0 | 0 | 0 |
| 2.85 | 2.97 | 0.44 | 0.01 | 1.17 | 0.38 | 0.09 | 0.06 | 0.01 | 0.04 | 0.10 |
| 2.95 | 2.79 | 0.44 | 0.01 | 1.02 | 1.75 | 0.54 | 0.14 | 0.25 | 0.13 | 0.58 |
| 3.05 | 2.32 | 0.56 | 0.05 | 0.93 | 4.12 | 1.41 | 0.58 | 2.25 | 0.22 | 1.63 |
| 3.15 | 2.00 | 0.59 | 0.10 | 0.86 | 6.64 | 2.84 | 1.12 | 6.01 | 0.54 | 2.90 |
| 3.25 | 1.44 | 0.71 | 0.22 | 0.74 | 5.95 | 4.51 | 1.68 | 4.37 | 0.87 | 3.15 |
| 3.35 | 0.88 | 0.88 | 0.41 | 0.64 | 4.48 | 5.66 | 2.44 | 1.62 | 1.54 | 2.52 |
| 3.45 | 0.48 | 1.07 | 0.70 | 0.61 | 2.66 | 5.29 | 2.78 | 2.98 | 1.98 | 1.83 |
| 3.55 | 0.30 | 1.39 | 1.09 | 0.57 | 1.75 | 3.29 | 2.63 | 4.18 | 1.94 | 1.60 |
| 3.65 | 0.23 | 1.64 | 1.68 | 0.58 | 0.74 | 1.36 | 2.15 | 2.43 | 2.13 | 1.42 |
| 3.75 | 0.26 | 1.48 | 1.94 | 0.66 | 0.58 | 0.51 | 1.83 | 0.71 | 1.96 | 1.37 |
| 3.85 | 0.43 | 1.27 | 1.64 | 0.77 | 0.19 | 0.18 | 1.29 | 0.07 | 1.96 | 1.44 |
| 3.95 | 0.75 | 0.86 | 1.10 | 0.94 | 0.13 | 0.09 | 0.98 | 0.01 | 1.85 | 1.40 |
| 4.05 | 0.89 | 0.69 | 0.67 | 1.01 | 0.08 | 0.06 | 0.82 | 0 | 1.62 | 1.30 |
| 4.15 | 0.81 | 0.75 | 0.46 | 1.00 | 0.07 | 0.11 | 0.74 | 0 | 1.54 | 1.30 |
| 4.25 | 0.65 | 0.91 | 0.50 | 0.97 | 0.05 | 0.18 | 0.64 | 0 | 1.42 | 1.46 |
| 4.35 | 0.61 | 1.00 | 0.66 | 0.96 | 0.04 | 0.55 | 0.57 | 0 | 1.33 | 1.24 |
| 4.45 | 0.65 | 1.10 | 0.90 | 0.89 | 0.04 | 0.83 | 0.55 | 0 | 1.24 | 1.16 |
| 4.55 | 0.72 | 1.11 | 1.15 | 0.93 | 0.08 | 0.97 | 0.55 | 0 | 1.14 | 0.93 |
| 4.65 | 0.80 | 1.27 | 1.36 | 0.95 | 0.11 | 1.09 | 0.54 | 0 | 0.99 | 0.79 |
| 4.75 | 0.91 | 1.42 | 1.61 | 1.06 | 0.18 | 0.81 | 0.48 | 0 | 0.94 | 0.65 |
| 4.85 | 0.99 | 1.46 | 1.89 | 1.20 | 0.33 | 0.55 | 0.46 | 0.01 | 0.87 | 0.53 |
| 4.95 | 1.16 | 1.27 | 1.69 | 1.37 | 0.49 | 0.38 | 0.47 | 0.03 | 0.71 | 0.41 |
| 5.05 | 1.36 | 1.13 | 1.09 | 1.42 | 0.62 | 0.33 | 0.40 | 0.08 | 0.70 | 0.43 |
| 5.15 | 1.58 | 1.03 | 0.59 | 1.51 | 0.79 | 0.29 | 0.40 | 0.20 | 0.61 | 0.38 |
| 5.25 | 1.68 | 0.94 | 0.54 | 1.42 | 0.93 | 0.48 | 0.45 | 0.28 | 0.58 | 0.34 |
| 5.35 | 1.63 | 0.87 | 0.70 | 1.35 | 1.00 | 0.91 | 0.66 | 0.36 | 0.61 | 0.38 |
| 5.45 | 1.43 | 0.74 | 0.78 | 1.20 | 1.02 | 1.63 | 0.89 | 0.58 | 0.74 | 0.40 |
| 5.55 | 1.19 | 0.74 | 0.74 | 1.05 | 1.30 | 2.35 | 1.13 | 1.18 | 0.94 | 0.38 |
| 5.65 | 0.97 | 0.76 | 0.68 | 0.98 | 1.06 | 2.34 | 1.22 | 2.05 | 1.07 | 0.45 |
| 5.75 | 0.82 | 0.71 | 0.71 | 0.90 | 1.01 | 1.95 | 1.32 | 2.03 | 1.21 | 0.63 |
| 5.85 | 0.70 | 0.70 | 0.85 | 0.85 | 1.31 | 1.40 | 1.24 | 1.53 | 1.29 | 0.70 |
| 5.95 | 0.65 | 0.72 | 0.95 | 0.80 | 1.49 | 1.02 | 1.04 | 0.97 | 1.28 | 0.84 |

At 1400 K:

| r (Å) | O–O | O–Ga | O–Ir | O–Pb | Ga–Ga | Ga–Ir | Ga–Pb | Ir–Ir | Ir–Pb | Pb–Pb |
| --- | --- | --- | --- | --- | --- | --- | --- | --- | --- | --- |
| 1.65 | 0 | 0.29 | 0 | 0 | 0 | 0 | 0 | 0 | 0 | 0 |
| 1.75 | 0 | 2.99 | 0.22 | 0 | 0 | 0 | 0 | 0 | 0 | 0 |
| 1.85 | 0 | 6.56 | 2.56 | 0 | 0 | 0 | 0 | 0 | 0 | 0 |
| 1.95 | 0 | 5.82 | 7.99 | 0.06 | 0 | 0 | 0 | 0 | 0 | 0 |
| 2.05 | 0 | 3.31 | 8.41 | 0.49 | 0 | 0 | 0 | 0 | 0 | 0 |
| 2.15 | 0 | 1.53 | 4.46 | 1.37 | 0 | 0 | 0 | 0 | 0 | 0 |
| 2.25 | 0.04 | 0.84 | 1.45 | 2.05 | 0 | 0 | 0 | 0 | 0 | 0 |
| 2.35 | 0.28 | 0.48 | 0.32 | 2.24 | 0 | 0 | 0 | 0 | 0 | 0 |
| 2.45 | 0.73 | 0.39 | 0.08 | 1.98 | 0 | 0 | 0 | 0 | 0 | 0 |
| 2.55 | 1.30 | 0.31 | 0.02 | 1.72 | 0 | 0 | 0 | 0 | 0 | 0 |
| 2.65 | 2.03 | 0.33 | 0 | 1.51 | 0.04 | 0.02 | 0 | 0 | 0.01 | 0 |
| 2.75 | 2.56 | 0.36 | 0 | 1.30 | 0.22 | 0.07 | 0 | 0 | 0.02 | 0.04 |
| 2.85 | 2.79 | 0.45 | 0.01 | 1.22 | 0.71 | 0.20 | 0.07 | 0.02 | 0.08 | 0.21 |
| 2.95 | 2.65 | 0.48 | 0.02 | 1.02 | 2.21 | 0.70 | 0.23 | 0.49 | 0.17 | 0.80 |
| 3.05 | 2.34 | 0.51 | 0.05 | 0.93 | 4.12 | 1.56 | 0.59 | 2.34 | 0.29 | 1.54 |
| 3.15 | 1.93 | 0.61 | 0.11 | 0.85 | 5.75 | 2.85 | 1.23 | 5.12 | 0.61 | 2.52 |
| 3.25 | 1.43 | 0.71 | 0.26 | 0.75 | 5.84 | 4.22 | 1.79 | 4.41 | 0.97 | 2.61 |
| 3.35 | 0.95 | 0.89 | 0.44 | 0.69 | 4.18 | 4.76 | 2.26 | 2.40 | 1.49 | 2.41 |
| 3.45 | 0.61 | 1.10 | 0.72 | 0.63 | 2.87 | 4.78 | 2.55 | 2.78 | 1.74 | 2.19 |
| 3.55 | 0.38 | 1.26 | 1.15 | 0.62 | 1.26 | 3.45 | 2.58 | 3.38 | 2.00 | 1.81 |
| 3.65 | 0.30 | 1.42 | 1.54 | 0.65 | 1.14 | 1.80 | 2.13 | 2.70 | 2.03 | 1.50 |
| 3.75 | 0.32 | 1.36 | 1.78 | 0.70 | 0.57 | 0.88 | 1.75 | 1.07 | 1.97 | 1.42 |
| 3.85 | 0.47 | 1.25 | 1.53 | 0.77 | 0.45 | 0.35 | 1.35 | 0.26 | 1.89 | 1.40 |
| 3.95 | 0.69 | 1.02 | 1.14 | 0.86 | 0.23 | 0.16 | 1.16 | 0.02 | 1.74 | 1.35 |
| 4.05 | 0.83 | 0.82 | 0.75 | 0.94 | 0.11 | 0.13 | 0.87 | 0 | 1.70 | 1.34 |
| 4.15 | 0.77 | 0.83 | 0.57 | 0.94 | 0.06 | 0.21 | 0.81 | 0 | 1.46 | 1.20 |
| 4.25 | 0.67 | 0.93 | 0.56 | 0.96 | 0.04 | 0.29 | 0.65 | 0 | 1.42 | 1.33 |
| 4.35 | 0.62 | 0.99 | 0.68 | 0.95 | 0.10 | 0.47 | 0.60 | 0 | 1.24 | 1.06 |
| 4.45 | 0.66 | 1.10 | 0.91 | 0.92 | 0.05 | 0.79 | 0.51 | 0 | 1.26 | 1.12 |
| 4.55 | 0.73 | 1.11 | 1.11 | 0.94 | 0.09 | 0.87 | 0.50 | 0 | 1.17 | 0.90 |
| 4.65 | 0.78 | 1.24 | 1.33 | 0.99 | 0.17 | 0.91 | 0.48 | 0 | 1.03 | 0.78 |
| 4.75 | 0.91 | 1.37 | 1.58 | 1.09 | 0.17 | 0.73 | 0.44 | 0 | 0.94 | 0.78 |
| 4.85 | 1.04 | 1.41 | 1.73 | 1.21 | 0.32 | 0.65 | 0.47 | 0.01 | 0.84 | 0.60 |
| 4.95 | 1.15 | 1.28 | 1.61 | 1.36 | 0.45 | 0.46 | 0.45 | 0.03 | 0.77 | 0.55 |
| 5.05 | 1.34 | 1.15 | 1.15 | 1.42 | 0.59 | 0.40 | 0.41 | 0.09 | 0.72 | 0.46 |
| 5.15 | 1.52 | 1.01 | 0.78 | 1.43 | 0.87 | 0.39 | 0.52 | 0.20 | 0.67 | 0.46 |
| 5.25 | 1.61 | 0.96 | 0.64 | 1.36 | 1.13 | 0.54 | 0.52 | 0.25 | 0.61 | 0.42 |
| 5.35 | 1.56 | 0.87 | 0.68 | 1.32 | 1.03 | 0.97 | 0.67 | 0.39 | 0.73 | 0.44 |
| 5.45 | 1.41 | 0.83 | 0.76 | 1.20 | 0.98 | 1.56 | 0.91 | 0.73 | 0.80 | 0.43 |
| 5.55 | 1.20 | 0.77 | 0.74 | 1.10 | 1.07 | 2.05 | 1.08 | 1.13 | 0.90 | 0.49 |
| 5.65 | 1.01 | 0.74 | 0.71 | 0.97 | 0.93 | 2.19 | 1.15 | 1.75 | 1.07 | 0.51 |
| 5.75 | 0.86 | 0.67 | 0.73 | 0.92 | 1.01 | 1.99 | 1.17 | 1.93 | 1.20 | 0.64 |
| 5.85 | 0.76 | 0.75 | 0.81 | 0.87 | 1.16 | 1.53 | 1.22 | 1.55 | 1.24 | 0.69 |
| 5.95 | 0.70 | 0.75 | 0.93 | 0.80 | 1.36 | 1.20 | 1.09 | 1.15 | 1.26 | 0.83 |

At 1775 K:

| r (Å) | O–O | O–Ga | O–Ir | O–Pb | Ga–Ga | Ga–Ir | Ga–Pb | Ir–Ir | Ir–Pb | Pb–Pb |
| --- | --- | --- | --- | --- | --- | --- | --- | --- | --- | --- |
| 1.55 | 0 | 0.01 | 0 | 0 | 0 | 0 | 0 | 0 | 0 | 0 |
| 1.65 | 0 | 0.57 | 0.02 | 0 | 0 | 0 | 0 | 0 | 0 | 0 |
| 1.75 | 0 | 3.52 | 0.47 | 0 | 0 | 0 | 0 | 0 | 0 | 0 |
| 1.85 | 0 | 6.29 | 3.10 | 0.01 | 0 | 0 | 0 | 0 | 0 | 0 |
| 1.95 | 0 | 5.25 | 7.39 | 0.16 | 0 | 0 | 0 | 0 | 0 | 0 |
| 2.05 | 0 | 3.19 | 7.63 | 0.72 | 0 | 0 | 0 | 0 | 0 | 0 |
| 2.15 | 0.01 | 1.66 | 4.47 | 1.44 | 0 | 0 | 0 | 0 | 0 | 0 |
| 2.25 | 0.12 | 0.96 | 1.87 | 1.99 | 0 | 0 | 0 | 0 | 0 | 0 |
| 2.35 | 0.33 | 0.62 | 0.64 | 2.10 | 0 | 0 | 0 | 0 | 0 | 0 |
| 2.45 | 0.83 | 0.46 | 0.21 | 1.94 | 0 | 0.01 | 0 | 0 | 0 | 0 |
| 2.55 | 1.45 | 0.36 | 0.08 | 1.64 | 0 | 0.03 | 0 | 0 | 0 | 0 |
| 2.65 | 1.96 | 0.32 | 0.04 | 1.41 | 0.13 | 0.06 | 0.01 | 0.03 | 0 | 0.01 |
| 2.75 | 2.36 | 0.33 | 0.02 | 1.23 | 0.54 | 0.15 | 0.04 | 0.04 | 0.06 | 0.06 |
| 2.85 | 2.50 | 0.43 | 0.02 | 1.06 | 1.30 | 0.47 | 0.08 | 0.16 | 0.12 | 0.21 |
| 2.95 | 2.51 | 0.45 | 0.05 | 1.02 | 2.45 | 0.95 | 0.22 | 0.91 | 0.24 | 0.64 |
| 3.05 | 2.26 | 0.52 | 0.07 | 0.88 | 4.23 | 1.75 | 0.62 | 2.71 | 0.51 | 1.21 |
| 3.15 | 1.87 | 0.65 | 0.17 | 0.82 | 5.25 | 2.91 | 0.92 | 4.51 | 0.75 | 1.80 |
| 3.25 | 1.49 | 0.76 | 0.29 | 0.78 | 5.31 | 3.87 | 1.50 | 3.73 | 1.20 | 2.03 |
| 3.35 | 1.05 | 0.90 | 0.47 | 0.71 | 4.32 | 4.19 | 1.82 | 2.35 | 1.63 | 2.11 |
| 3.45 | 0.70 | 1.07 | 0.79 | 0.72 | 2.84 | 4.20 | 2.06 | 2.39 | 2.00 | 2.23 |
| 3.55 | 0.52 | 1.21 | 1.06 | 0.73 | 1.77 | 2.99 | 2.32 | 3.11 | 1.98 | 2.02 |
| 3.65 | 0.42 | 1.33 | 1.36 | 0.70 | 1.03 | 1.99 | 1.86 | 2.87 | 1.84 | 1.82 |
| 3.75 | 0.42 | 1.28 | 1.46 | 0.79 | 0.57 | 1.21 | 1.88 | 1.69 | 1.87 | 1.58 |
| 3.85 | 0.54 | 1.21 | 1.42 | 0.80 | 0.56 | 0.59 | 1.67 | 0.65 | 1.72 | 1.53 |
| 3.95 | 0.73 | 1.04 | 1.15 | 0.85 | 0.31 | 0.37 | 1.41 | 0.28 | 1.57 | 1.52 |
| 4.05 | 0.78 | 0.97 | 0.89 | 0.86 | 0.14 | 0.32 | 1.15 | 0.05 | 1.52 | 1.31 |
| 4.15 | 0.76 | 0.95 | 0.76 | 0.88 | 0.13 | 0.30 | 0.91 | 0.01 | 1.30 | 1.29 |
| 4.25 | 0.68 | 0.99 | 0.72 | 0.91 | 0.14 | 0.41 | 0.83 | 0.01 | 1.22 | 1.31 |
| 4.35 | 0.63 | 1.06 | 0.78 | 0.91 | 0.09 | 0.54 | 0.72 | 0.01 | 1.17 | 1.20 |
| 4.45 | 0.63 | 1.09 | 0.97 | 0.93 | 0.11 | 0.67 | 0.61 | 0.01 | 1.16 | 1.14 |
| 4.55 | 0.69 | 1.19 | 1.13 | 0.97 | 0.19 | 0.85 | 0.52 | 0 | 0.99 | 0.88 |
| 4.65 | 0.81 | 1.30 | 1.33 | 1.07 | 0.21 | 0.87 | 0.51 | 0 | 0.92 | 0.91 |
| 4.75 | 0.95 | 1.30 | 1.51 | 1.12 | 0.31 | 0.83 | 0.49 | 0.01 | 0.88 | 0.65 |
| 4.85 | 1.04 | 1.35 | 1.57 | 1.19 | 0.38 | 0.62 | 0.43 | 0.02 | 0.82 | 0.71 |
| 4.95 | 1.17 | 1.26 | 1.47 | 1.31 | 0.43 | 0.52 | 0.38 | 0.03 | 0.82 | 0.69 |
| 5.05 | 1.34 | 1.17 | 1.20 | 1.34 | 0.66 | 0.51 | 0.41 | 0.08 | 0.79 | 0.52 |
| 5.15 | 1.42 | 0.99 | 0.89 | 1.31 | 0.75 | 0.59 | 0.45 | 0.12 | 0.80 | 0.57 |
| 5.25 | 1.44 | 0.96 | 0.74 | 1.30 | 0.90 | 0.78 | 0.59 | 0.28 | 0.80 | 0.47 |
| 5.35 | 1.44 | 0.87 | 0.76 | 1.23 | 1.07 | 1.06 | 0.66 | 0.46 | 0.88 | 0.51 |
| 5.45 | 1.33 | 0.82 | 0.78 | 1.15 | 1.10 | 1.49 | 0.79 | 0.79 | 0.85 | 0.50 |
| 5.55 | 1.18 | 0.78 | 0.76 | 1.10 | 1.16 | 1.71 | 0.91 | 1.10 | 1.00 | 0.63 |
| 5.65 | 1.06 | 0.76 | 0.74 | 1.00 | 1.08 | 1.83 | 1.04 | 1.48 | 1.11 | 0.60 |
| 5.75 | 0.96 | 0.73 | 0.70 | 0.96 | 1.11 | 1.82 | 1.13 | 1.75 | 1.17 | 0.70 |
| 5.85 | 0.88 | 0.77 | 0.73 | 0.88 | 1.41 | 1.53 | 1.13 | 1.57 | 1.14 | 0.84 |
| 5.95 | 0.81 | 0.84 | 0.77 | 0.84 | 1.37 | 1.34 | 1.08 | 1.24 | 1.12 | 0.85 |

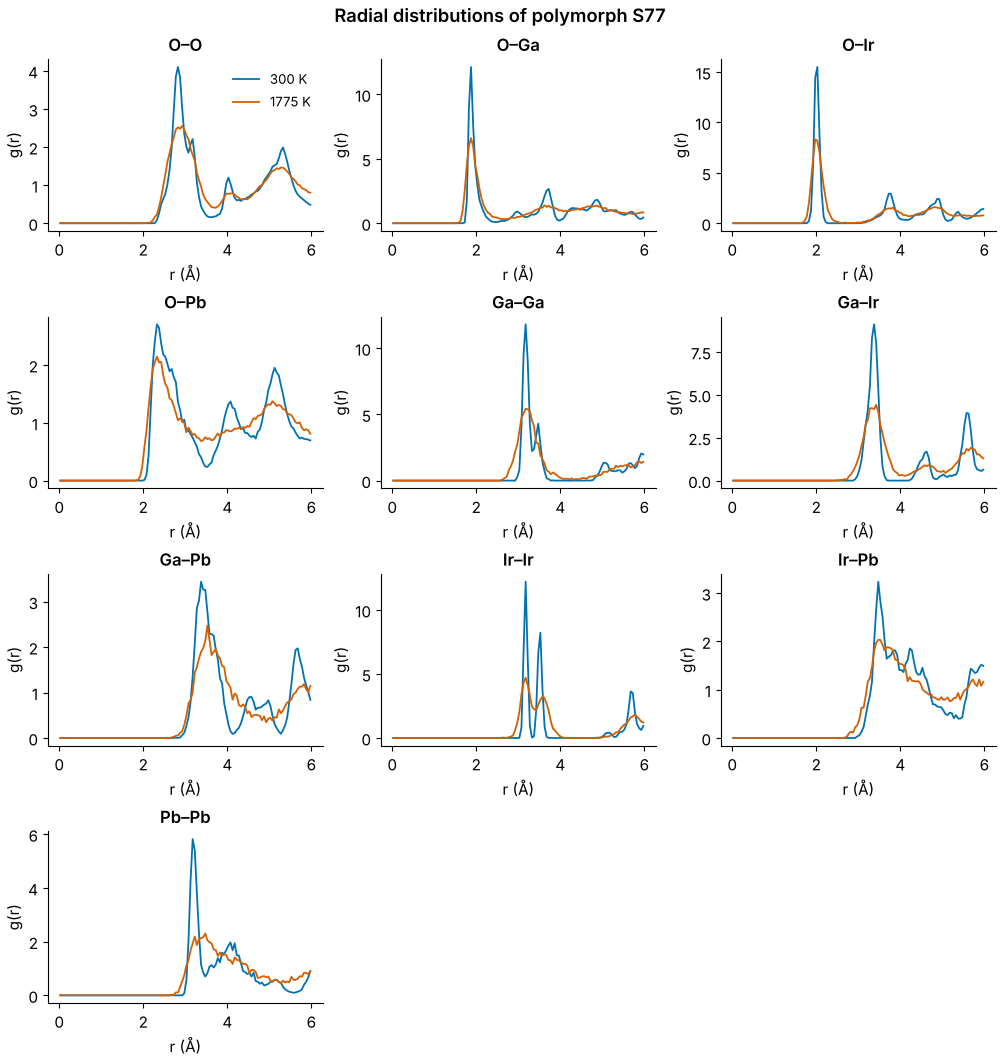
The radial distribution of each pair of elements in polymorph S77, at 300 and 1775 K.

The number of neighbours is the integral of 4πr²ρ g(r) out to the minimum after the first peak, on the finer steps. A peak under 0.8 doesn't count, and a pair is left out unless g(r), smoothed, then falls to under 1 and under 0.6 of the peak within the range gathered.

| T (K) | Pair | Peak (Å) | Height | Minimum (Å) | Of the second round the first | Of the first round the second |
| --- | --- | --- | --- | --- | --- | --- |
| 300 | O–O | 2.83 | 4.1 | 3.65 | 10.08 | 10.08 |
| 675 | O–O | 2.83 | 3.5 | 3.65 | 10.05 | 10.05 |
| 1050 | O–O | 2.83 | 3.0 | 3.70 | 10.07 | 10.07 |
| 1400 | O–O | 2.88 | 2.8 | 3.70 | 10.06 | 10.06 |
| 1775 | O–O | 2.93 | 2.6 | 3.70 | 9.82 | 9.82 |
| 300 | O–Ga | 1.88 | 12.1 | 2.50 | 0.80 | 4.78 |
| 675 | O–Ga | 1.88 | 9.6 | 2.55 | 0.81 | 4.84 |
| 1050 | O–Ga | 1.88 | 8.2 | 2.60 | 0.82 | 4.91 |
| 1400 | O–Ga | 1.88 | 6.8 | 2.65 | 0.83 | 5.00 |
| 1775 | O–Ga | 1.88 | 6.6 | 2.70 | 0.83 | 4.99 |
| 300 | O–Ir | 2.02 | 15.5 | 2.40 | 1.50 | 6.00 |
| 675 | O–Ir | 2.02 | 12.5 | 2.60 | 1.50 | 6.00 |
| 1050 | O–Ir | 2.02 | 10.9 | 2.75 | 1.50 | 6.00 |
| 1400 | O–Ir | 1.98 | 9.2 | 2.75 | 1.50 | 6.00 |
| 1775 | O–Ir | 1.98 | 8.3 | 2.85 | 1.49 | 5.97 |
| 300 | O–Pb | 2.33 | 2.7 | 3.55 | 2.00 | 8.00 |
| 675 | O–Pb | 2.27 | 2.7 | 3.60 | 2.03 | 8.11 |
| 1050 | O–Pb | 2.38 | 2.4 | 3.60 | 2.03 | 8.11 |
| 1400 | O–Pb | 2.38 | 2.2 | 3.55 | 1.96 | 7.83 |
| 1775 | O–Pb | 2.33 | 2.1 | 3.40 | 1.70 | 6.80 |
| 300 | Ga–Ga | 3.18 | 11.8 | 4.00 | 3.00 | 3.00 |
| 675 | Ga–Ga | 3.18 | 8.8 | 4.10 | 3.00 | 3.00 |
| 1050 | Ga–Ga | 3.18 | 6.9 | 4.40 | 3.03 | 3.03 |
| 1400 | Ga–Ga | 3.23 | 6.5 | 4.25 | 3.01 | 3.01 |
| 1775 | Ga–Ga | 3.18 | 5.4 | 4.35 | 3.05 | 3.05 |
| 300 | Ga–Ir | 3.38 | 9.1 | 3.85 | 4.25 | 2.83 |
| 675 | Ga–Ir | 3.38 | 7.2 | 4.00 | 4.24 | 2.83 |
| 1050 | Ga–Ir | 3.38 | 5.8 | 4.05 | 4.20 | 2.80 |
| 1400 | Ga–Ir | 3.38 | 4.8 | 4.05 | 4.19 | 2.79 |
| 1775 | Ga–Ir | 3.43 | 4.4 | 4.10 | 4.11 | 2.74 |
| 300 | Ga–Pb | 3.38 | 3.4 | 4.20 | 3.52 | 2.35 |
| 675 | Ga–Pb | 3.43 | 3.2 | 5.15 | 5.05 | 3.37 |
| 1050 | Ga–Pb | 3.43 | 2.8 | 5.15 | 5.02 | 3.35 |
| 1400 | Ga–Pb | 3.53 | 2.7 | 5.05 | 4.81 | 3.21 |
| 1775 | Ga–Pb | 3.53 | 2.5 | 4.95 | 4.52 | 3.01 |
| 300 | Ir–Pb | 3.48 | 3.2 | 5.40 | 7.23 | 7.23 |
| 675 | Ir–Pb | 3.53 | 2.3 | 5.35 | 7.03 | 7.03 |
| 1050 | Ir–Pb | 3.62 | 2.2 | 5.30 | 6.88 | 6.88 |
| 1400 | Ir–Pb | 3.68 | 2.1 | 5.25 | 6.70 | 6.70 |
| 1775 | Ir–Pb | 3.48 | 2.0 | 5.20 | 6.22 | 6.22 |
| 300 | Pb–Pb | 3.18 | 5.8 | 3.50 | 2.06 | 2.06 |
| 675 | Pb–Pb | 3.18 | 4.0 | 5.50 | 6.94 | 6.94 |
| 1050 | Pb–Pb | 3.28 | 3.2 | 5.30 | 6.53 | 6.53 |
| 1400 | Pb–Pb | 3.18 | 2.7 | 5.30 | 6.53 | 6.53 |
| 1775 | Pb–Pb | 3.48 | 2.3 | 5.30 | 6.44 | 6.44 |

### Vibrational spectra

Each element's spectrum is the power of the Fourier transform of its velocities, in overlapping windows of 4 ps, with the frequencies corrected for the time step. For comparison the 960 harmonic modes of the same box were found at 0 K by finite displacements, up to 24.0 THz, and 2 of them are imaginary, down to 0.96i THz. Those are counted as real here. The difference between the two is from expansion and anharmonic motion.

The spectrum of O in 1/THz, smoothed by a Gaussian of σ = 0.30 THz, up to 27.2 THz and without the empty rows:

| THz | Harmonic | 300 K | 675 K | 1050 K | 1400 K | 1775 K |
| --- | --- | --- | --- | --- | --- | --- |
| 0.25 | 0.001 | 0.000 | 0.001 | 0.001 | 0.001 | 0.002 |
| 0.75 | 0.002 | 0.002 | 0.003 | 0.003 | 0.003 | 0.005 |
| 1.25 | 0.003 | 0.004 | 0.004 | 0.005 | 0.006 | 0.008 |
| 1.75 | 0.006 | 0.006 | 0.007 | 0.008 | 0.009 | 0.011 |
| 2.25 | 0.009 | 0.010 | 0.010 | 0.011 | 0.012 | 0.015 |
| 2.75 | 0.010 | 0.011 | 0.012 | 0.014 | 0.016 | 0.018 |
| 3.25 | 0.013 | 0.014 | 0.015 | 0.017 | 0.017 | 0.020 |
| 3.75 | 0.014 | 0.014 | 0.015 | 0.016 | 0.017 | 0.022 |
| 4.25 | 0.012 | 0.013 | 0.016 | 0.019 | 0.020 | 0.025 |
| 4.75 | 0.016 | 0.017 | 0.020 | 0.024 | 0.024 | 0.029 |
| 5.25 | 0.020 | 0.021 | 0.024 | 0.027 | 0.027 | 0.032 |
| 5.75 | 0.024 | 0.027 | 0.027 | 0.030 | 0.031 | 0.036 |
| 6.25 | 0.031 | 0.032 | 0.031 | 0.032 | 0.035 | 0.040 |
| 6.75 | 0.032 | 0.034 | 0.035 | 0.038 | 0.039 | 0.044 |
| 7.25 | 0.037 | 0.040 | 0.042 | 0.042 | 0.043 | 0.048 |
| 7.75 | 0.039 | 0.045 | 0.047 | 0.043 | 0.047 | 0.052 |
| 8.25 | 0.041 | 0.046 | 0.048 | 0.046 | 0.053 | 0.056 |
| 8.75 | 0.037 | 0.041 | 0.049 | 0.052 | 0.058 | 0.060 |
| 9.25 | 0.053 | 0.048 | 0.056 | 0.059 | 0.063 | 0.063 |
| 9.75 | 0.070 | 0.066 | 0.063 | 0.066 | 0.067 | 0.065 |
| 10.25 | 0.073 | 0.072 | 0.069 | 0.069 | 0.069 | 0.065 |
| 10.75 | 0.074 | 0.070 | 0.069 | 0.067 | 0.068 | 0.065 |
| 11.25 | 0.078 | 0.064 | 0.066 | 0.066 | 0.066 | 0.065 |
| 11.75 | 0.066 | 0.065 | 0.063 | 0.064 | 0.067 | 0.066 |
| 12.25 | 0.060 | 0.064 | 0.063 | 0.063 | 0.067 | 0.069 |
| 12.75 | 0.059 | 0.066 | 0.064 | 0.068 | 0.070 | 0.072 |
| 13.25 | 0.055 | 0.064 | 0.067 | 0.075 | 0.076 | 0.073 |
| 13.75 | 0.062 | 0.070 | 0.071 | 0.079 | 0.080 | 0.075 |
| 14.25 | 0.073 | 0.071 | 0.075 | 0.080 | 0.080 | 0.076 |
| 14.75 | 0.065 | 0.076 | 0.081 | 0.084 | 0.078 | 0.075 |
| 15.25 | 0.077 | 0.094 | 0.085 | 0.079 | 0.074 | 0.072 |
| 15.75 | 0.096 | 0.084 | 0.075 | 0.071 | 0.069 | 0.069 |
| 16.25 | 0.067 | 0.063 | 0.070 | 0.069 | 0.069 | 0.062 |
| 16.75 | 0.060 | 0.064 | 0.070 | 0.067 | 0.063 | 0.056 |
| 17.25 | 0.064 | 0.064 | 0.069 | 0.063 | 0.056 | 0.051 |
| 17.75 | 0.059 | 0.070 | 0.067 | 0.056 | 0.050 | 0.047 |
| 18.25 | 0.068 | 0.059 | 0.055 | 0.048 | 0.046 | 0.042 |
| 18.75 | 0.064 | 0.042 | 0.045 | 0.043 | 0.042 | 0.038 |
| 19.25 | 0.039 | 0.039 | 0.043 | 0.041 | 0.038 | 0.033 |
| 19.75 | 0.044 | 0.038 | 0.044 | 0.039 | 0.033 | 0.029 |
| 20.25 | 0.042 | 0.043 | 0.039 | 0.032 | 0.027 | 0.025 |
| 20.75 | 0.054 | 0.047 | 0.030 | 0.026 | 0.022 | 0.020 |
| 21.25 | 0.049 | 0.031 | 0.024 | 0.021 | 0.018 | 0.016 |
| 21.75 | 0.020 | 0.022 | 0.018 | 0.016 | 0.014 | 0.013 |
| 22.25 | 0.020 | 0.019 | 0.014 | 0.012 | 0.010 | 0.010 |
| 22.75 | 0.011 | 0.014 | 0.010 | 0.008 | 0.007 | 0.008 |
| 23.25 | 0.007 | 0.014 | 0.005 | 0.006 | 0.006 | 0.007 |
| 23.75 | 0.016 | 0.006 | 0.003 | 0.004 | 0.005 | 0.006 |
| 24.25 | 0.005 | 0.002 | 0.003 | 0.004 | 0.004 | 0.005 |
| 24.75 | 0.000 | 0.001 | 0.002 | 0.003 | 0.004 | 0.004 |
| 25.25 | 0.000 | 0.001 | 0.002 | 0.003 | 0.003 | 0.004 |
| 25.75 | 0.000 | 0.001 | 0.002 | 0.002 | 0.003 | 0.003 |
| 26.25 | 0.000 | 0.001 | 0.002 | 0.002 | 0.003 | 0.003 |
| 26.75 | 0.000 | 0.001 | 0.001 | 0.002 | 0.002 | 0.003 |
| 27.25 | 0.000 | 0.001 | 0.001 | 0.002 | 0.002 | 0.002 |

The spectrum of Ga in 1/THz, smoothed by a Gaussian of σ = 0.30 THz, up to 27.2 THz and without the empty rows:

| THz | Harmonic | 300 K | 675 K | 1050 K | 1400 K | 1775 K |
| --- | --- | --- | --- | --- | --- | --- |
| 0.25 | 0.004 | 0.002 | 0.003 | 0.005 | 0.006 | 0.008 |
| 0.75 | 0.008 | 0.006 | 0.010 | 0.014 | 0.015 | 0.019 |
| 1.25 | 0.014 | 0.014 | 0.017 | 0.024 | 0.027 | 0.032 |
| 1.75 | 0.023 | 0.024 | 0.031 | 0.036 | 0.041 | 0.050 |
| 2.25 | 0.036 | 0.039 | 0.046 | 0.050 | 0.059 | 0.071 |
| 2.75 | 0.051 | 0.058 | 0.066 | 0.078 | 0.088 | 0.097 |
| 3.25 | 0.078 | 0.089 | 0.099 | 0.114 | 0.116 | 0.123 |
| 3.75 | 0.123 | 0.117 | 0.127 | 0.132 | 0.136 | 0.141 |
| 4.25 | 0.123 | 0.114 | 0.133 | 0.140 | 0.141 | 0.144 |
| 4.75 | 0.118 | 0.111 | 0.134 | 0.147 | 0.142 | 0.150 |
| 5.25 | 0.128 | 0.139 | 0.159 | 0.164 | 0.159 | 0.159 |
| 5.75 | 0.193 | 0.205 | 0.176 | 0.180 | 0.165 | 0.158 |
| 6.25 | 0.240 | 0.213 | 0.171 | 0.161 | 0.153 | 0.136 |
| 6.75 | 0.156 | 0.143 | 0.135 | 0.124 | 0.125 | 0.111 |
| 7.25 | 0.107 | 0.110 | 0.110 | 0.100 | 0.097 | 0.091 |
| 7.75 | 0.081 | 0.095 | 0.091 | 0.077 | 0.079 | 0.070 |
| 8.25 | 0.069 | 0.082 | 0.066 | 0.056 | 0.059 | 0.056 |
| 8.75 | 0.045 | 0.049 | 0.044 | 0.044 | 0.046 | 0.045 |
| 9.25 | 0.034 | 0.032 | 0.039 | 0.040 | 0.039 | 0.036 |
| 9.75 | 0.039 | 0.039 | 0.038 | 0.032 | 0.033 | 0.030 |
| 10.25 | 0.039 | 0.037 | 0.034 | 0.028 | 0.027 | 0.025 |
| 10.75 | 0.032 | 0.033 | 0.028 | 0.024 | 0.022 | 0.021 |
| 11.25 | 0.028 | 0.025 | 0.022 | 0.020 | 0.019 | 0.018 |
| 11.75 | 0.022 | 0.020 | 0.018 | 0.016 | 0.016 | 0.016 |
| 12.25 | 0.021 | 0.016 | 0.015 | 0.014 | 0.014 | 0.015 |
| 12.75 | 0.012 | 0.013 | 0.012 | 0.012 | 0.013 | 0.014 |
| 13.25 | 0.009 | 0.010 | 0.011 | 0.012 | 0.013 | 0.012 |
| 13.75 | 0.011 | 0.010 | 0.013 | 0.013 | 0.013 | 0.012 |
| 14.25 | 0.015 | 0.012 | 0.014 | 0.012 | 0.012 | 0.012 |
| 14.75 | 0.013 | 0.013 | 0.013 | 0.011 | 0.011 | 0.011 |
| 15.25 | 0.010 | 0.012 | 0.011 | 0.010 | 0.009 | 0.010 |
| 15.75 | 0.009 | 0.011 | 0.010 | 0.009 | 0.009 | 0.009 |
| 16.25 | 0.009 | 0.009 | 0.009 | 0.008 | 0.009 | 0.009 |
| 16.75 | 0.008 | 0.008 | 0.009 | 0.009 | 0.010 | 0.008 |
| 17.25 | 0.007 | 0.009 | 0.010 | 0.010 | 0.009 | 0.008 |
| 17.75 | 0.008 | 0.012 | 0.011 | 0.010 | 0.009 | 0.009 |
| 18.25 | 0.014 | 0.010 | 0.010 | 0.009 | 0.008 | 0.008 |
| 18.75 | 0.012 | 0.007 | 0.009 | 0.009 | 0.008 | 0.008 |
| 19.25 | 0.006 | 0.008 | 0.009 | 0.008 | 0.008 | 0.007 |
| 19.75 | 0.010 | 0.010 | 0.009 | 0.007 | 0.006 | 0.006 |
| 20.25 | 0.010 | 0.009 | 0.008 | 0.006 | 0.005 | 0.005 |
| 20.75 | 0.011 | 0.010 | 0.005 | 0.004 | 0.004 | 0.004 |
| 21.25 | 0.010 | 0.006 | 0.003 | 0.003 | 0.003 | 0.003 |
| 21.75 | 0.002 | 0.003 | 0.002 | 0.002 | 0.002 | 0.002 |
| 22.25 | 0.002 | 0.002 | 0.001 | 0.002 | 0.002 | 0.002 |
| 22.75 | 0.001 | 0.001 | 0.001 | 0.001 | 0.001 | 0.002 |
| 23.25 | 0.000 | 0.000 | 0.001 | 0.001 | 0.001 | 0.001 |
| 23.75 | 0.000 | 0.000 | 0.001 | 0.001 | 0.001 | 0.001 |
| 24.25 | 0.000 | 0.000 | 0.001 | 0.001 | 0.001 | 0.001 |
| 24.75 | 0.000 | 0.000 | 0.000 | 0.001 | 0.001 | 0.001 |
| 25.25 | 0.000 | 0.000 | 0.000 | 0.001 | 0.001 | 0.001 |
| 25.75 | 0.000 | 0.000 | 0.000 | 0.001 | 0.001 | 0.001 |
| 26.25 | 0.000 | 0.000 | 0.000 | 0.000 | 0.001 | 0.001 |
| 26.75 | 0.000 | 0.000 | 0.000 | 0.000 | 0.001 | 0.001 |
| 27.25 | 0.000 | 0.000 | 0.000 | 0.000 | 0.001 | 0.001 |

The spectrum of Ir in 1/THz, smoothed by a Gaussian of σ = 0.30 THz, up to 27.2 THz and without the empty rows:

| THz | Harmonic | 300 K | 675 K | 1050 K | 1400 K | 1775 K |
| --- | --- | --- | --- | --- | --- | --- |
| 0.25 | 0.012 | 0.005 | 0.008 | 0.010 | 0.009 | 0.016 |
| 0.75 | 0.019 | 0.018 | 0.024 | 0.029 | 0.027 | 0.038 |
| 1.25 | 0.034 | 0.038 | 0.039 | 0.048 | 0.054 | 0.065 |
| 1.75 | 0.070 | 0.069 | 0.069 | 0.077 | 0.087 | 0.098 |
| 2.25 | 0.097 | 0.099 | 0.100 | 0.106 | 0.114 | 0.125 |
| 2.75 | 0.108 | 0.118 | 0.124 | 0.143 | 0.152 | 0.155 |
| 3.25 | 0.156 | 0.152 | 0.156 | 0.168 | 0.166 | 0.164 |
| 3.75 | 0.161 | 0.137 | 0.154 | 0.151 | 0.157 | 0.176 |
| 4.25 | 0.131 | 0.132 | 0.158 | 0.180 | 0.184 | 0.200 |
| 4.75 | 0.187 | 0.181 | 0.198 | 0.222 | 0.199 | 0.182 |
| 5.25 | 0.205 | 0.193 | 0.197 | 0.174 | 0.159 | 0.141 |
| 5.75 | 0.152 | 0.146 | 0.135 | 0.117 | 0.113 | 0.107 |
| 6.25 | 0.101 | 0.108 | 0.090 | 0.077 | 0.080 | 0.081 |
| 6.75 | 0.062 | 0.072 | 0.060 | 0.060 | 0.069 | 0.073 |
| 7.25 | 0.051 | 0.058 | 0.065 | 0.065 | 0.074 | 0.060 |
| 7.75 | 0.064 | 0.080 | 0.082 | 0.062 | 0.056 | 0.039 |
| 8.25 | 0.076 | 0.075 | 0.052 | 0.036 | 0.032 | 0.027 |
| 8.75 | 0.028 | 0.030 | 0.025 | 0.023 | 0.023 | 0.022 |
| 9.25 | 0.017 | 0.019 | 0.019 | 0.021 | 0.020 | 0.020 |
| 9.75 | 0.020 | 0.023 | 0.019 | 0.020 | 0.019 | 0.017 |
| 10.25 | 0.021 | 0.022 | 0.019 | 0.018 | 0.018 | 0.016 |
| 10.75 | 0.021 | 0.019 | 0.017 | 0.015 | 0.015 | 0.014 |
| 11.25 | 0.018 | 0.014 | 0.014 | 0.013 | 0.013 | 0.013 |
| 11.75 | 0.012 | 0.012 | 0.012 | 0.012 | 0.012 | 0.012 |
| 12.25 | 0.009 | 0.011 | 0.011 | 0.011 | 0.012 | 0.012 |
| 12.75 | 0.010 | 0.012 | 0.011 | 0.012 | 0.012 | 0.012 |
| 13.25 | 0.009 | 0.011 | 0.012 | 0.013 | 0.012 | 0.012 |
| 13.75 | 0.008 | 0.012 | 0.013 | 0.013 | 0.013 | 0.012 |
| 14.25 | 0.016 | 0.014 | 0.013 | 0.013 | 0.012 | 0.011 |
| 14.75 | 0.014 | 0.015 | 0.014 | 0.013 | 0.012 | 0.010 |
| 15.25 | 0.015 | 0.019 | 0.014 | 0.011 | 0.010 | 0.010 |
| 15.75 | 0.019 | 0.015 | 0.011 | 0.009 | 0.009 | 0.009 |
| 16.25 | 0.011 | 0.010 | 0.009 | 0.008 | 0.008 | 0.007 |
| 16.75 | 0.009 | 0.008 | 0.009 | 0.008 | 0.007 | 0.006 |
| 17.25 | 0.007 | 0.007 | 0.008 | 0.007 | 0.006 | 0.005 |
| 17.75 | 0.006 | 0.008 | 0.007 | 0.006 | 0.005 | 0.004 |
| 18.25 | 0.006 | 0.006 | 0.006 | 0.005 | 0.004 | 0.004 |
| 18.75 | 0.006 | 0.004 | 0.004 | 0.004 | 0.004 | 0.003 |
| 19.25 | 0.004 | 0.005 | 0.004 | 0.003 | 0.003 | 0.003 |
| 19.75 | 0.004 | 0.003 | 0.003 | 0.003 | 0.003 | 0.002 |
| 20.25 | 0.003 | 0.003 | 0.003 | 0.002 | 0.002 | 0.002 |
| 20.75 | 0.004 | 0.003 | 0.002 | 0.002 | 0.002 | 0.002 |
| 21.25 | 0.003 | 0.002 | 0.002 | 0.002 | 0.001 | 0.001 |
| 21.75 | 0.002 | 0.002 | 0.001 | 0.001 | 0.001 | 0.001 |
| 22.25 | 0.001 | 0.002 | 0.001 | 0.001 | 0.001 | 0.001 |
| 22.75 | 0.001 | 0.001 | 0.001 | 0.001 | 0.001 | 0.001 |
| 23.25 | 0.001 | 0.001 | 0.000 | 0.001 | 0.001 | 0.001 |
| 23.75 | 0.001 | 0.001 | 0.000 | 0.000 | 0.001 | 0.001 |
| 24.25 | 0.000 | 0.000 | 0.000 | 0.000 | 0.000 | 0.001 |
| 24.75 | 0.000 | 0.000 | 0.000 | 0.000 | 0.000 | 0.001 |

The spectrum of Pb in 1/THz, smoothed by a Gaussian of σ = 0.30 THz, up to 27.2 THz and without the empty rows:

| THz | Harmonic | 300 K | 675 K | 1050 K | 1400 K | 1775 K |
| --- | --- | --- | --- | --- | --- | --- |
| 0.25 | 0.055 | 0.041 | 0.059 | 0.075 | 0.071 | 0.097 |
| 0.75 | 0.186 | 0.148 | 0.210 | 0.224 | 0.218 | 0.247 |
| 1.25 | 0.309 | 0.269 | 0.328 | 0.333 | 0.339 | 0.355 |
| 1.75 | 0.319 | 0.328 | 0.316 | 0.340 | 0.357 | 0.372 |
| 2.25 | 0.312 | 0.383 | 0.322 | 0.313 | 0.326 | 0.305 |
| 2.75 | 0.293 | 0.312 | 0.264 | 0.251 | 0.248 | 0.214 |
| 3.25 | 0.201 | 0.210 | 0.187 | 0.176 | 0.166 | 0.139 |
| 3.75 | 0.137 | 0.127 | 0.118 | 0.101 | 0.092 | 0.080 |
| 4.25 | 0.065 | 0.057 | 0.053 | 0.049 | 0.047 | 0.048 |
| 4.75 | 0.029 | 0.027 | 0.031 | 0.032 | 0.031 | 0.030 |
| 5.25 | 0.018 | 0.018 | 0.024 | 0.022 | 0.022 | 0.020 |
| 5.75 | 0.014 | 0.016 | 0.017 | 0.015 | 0.015 | 0.014 |
| 6.25 | 0.012 | 0.012 | 0.011 | 0.010 | 0.010 | 0.010 |
| 6.75 | 0.007 | 0.007 | 0.008 | 0.007 | 0.008 | 0.008 |
| 7.25 | 0.004 | 0.005 | 0.006 | 0.006 | 0.006 | 0.006 |
| 7.75 | 0.003 | 0.005 | 0.005 | 0.004 | 0.005 | 0.005 |
| 8.25 | 0.003 | 0.004 | 0.004 | 0.003 | 0.004 | 0.004 |
| 8.75 | 0.002 | 0.003 | 0.003 | 0.003 | 0.003 | 0.003 |
| 9.25 | 0.003 | 0.002 | 0.003 | 0.002 | 0.003 | 0.003 |
| 9.75 | 0.002 | 0.002 | 0.003 | 0.002 | 0.002 | 0.003 |
| 10.25 | 0.002 | 0.002 | 0.003 | 0.002 | 0.002 | 0.002 |
| 10.75 | 0.002 | 0.002 | 0.003 | 0.002 | 0.002 | 0.002 |
| 11.25 | 0.002 | 0.002 | 0.002 | 0.002 | 0.002 | 0.002 |
| 11.75 | 0.002 | 0.002 | 0.002 | 0.002 | 0.002 | 0.002 |
| 12.25 | 0.001 | 0.002 | 0.002 | 0.001 | 0.001 | 0.002 |
| 12.75 | 0.002 | 0.002 | 0.002 | 0.001 | 0.001 | 0.001 |
| 13.25 | 0.001 | 0.001 | 0.001 | 0.001 | 0.001 | 0.001 |
| 13.75 | 0.000 | 0.001 | 0.001 | 0.001 | 0.001 | 0.001 |
| 14.25 | 0.000 | 0.001 | 0.001 | 0.001 | 0.001 | 0.001 |
| 14.75 | 0.000 | 0.001 | 0.001 | 0.001 | 0.001 | 0.001 |
| 15.25 | 0.000 | 0.001 | 0.001 | 0.001 | 0.001 | 0.001 |
| 15.75 | 0.000 | 0.000 | 0.001 | 0.001 | 0.001 | 0.001 |
| 16.25 | 0.000 | 0.000 | 0.000 | 0.001 | 0.001 | 0.001 |
| 16.75 | 0.000 | 0.000 | 0.000 | 0.000 | 0.000 | 0.001 |

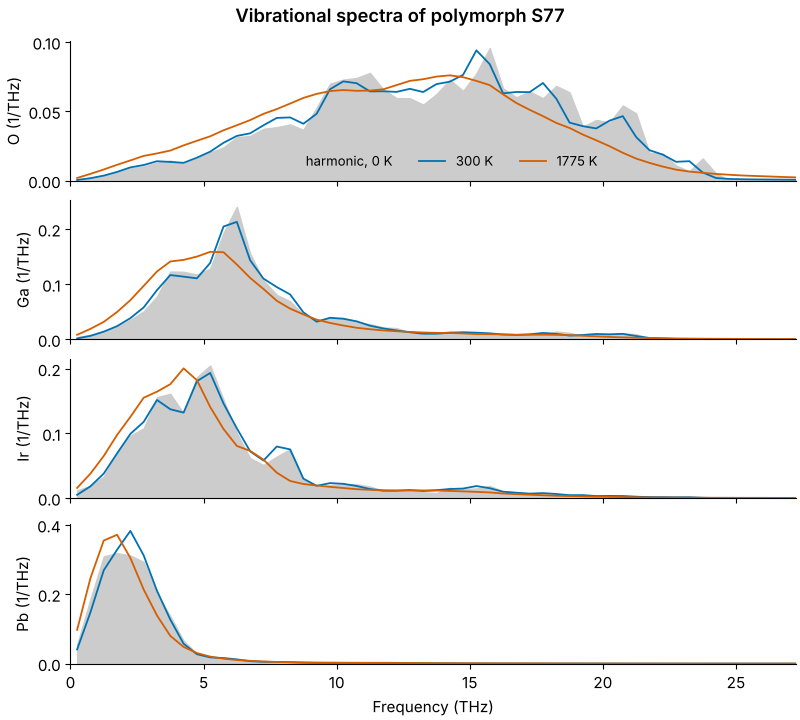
Each element's vibrational spectrum in polymorph S77, from its velocities at 300 and 1775 K, over the harmonic spectrum of the same box at 0 K (grey). Each curve has an area of 1.

Each element's mean frequency is the first moment of its spectrum before smoothing, from 0.2 THz to a quarter above the highest harmonic mode. Broad tails count in it, so it can rise while the peaks fall. The table has it in THz, with the error from the scatter between parts of the run, and its change from the harmonic one.

| Element | Harmonic | 300 K | 675 K | 1050 K | 1400 K | 1775 K |
| --- | --- | --- | --- | --- | --- | --- |
| O | 13.71 | 13.54 ± 0.05 (−1.3%) | 13.30 ± 0.04 (−3.0%) | 13.06 ± 0.03 (−4.7%) | 12.83 ± 0.01 (−6.4%) | 12.50 ± 0.03 (−8.8%) |
| Ga | 7.11 | 7.11 ± 0.07 (−0.1%) | 6.89 ± 0.02 (−3.1%) | 6.64 ± 0.09 (−6.6%) | 6.57 ± 0.06 (−7.6%) | 6.42 ± 0.04 (−9.7%) |
| Ir | 5.93 | 6.03 ± 0.05 (+1.7%) | 5.80 ± 0.05 (−2.2%) | 5.56 ± 0.07 (−6.2%) | 5.47 ± 0.06 (−7.7%) | 5.25 ± 0.01 (−11.4%) |
| Pb | 2.41 | 2.51 ± 0.02 (+4.4%) | 2.42 ± 0.01 (+0.6%) | 2.34 ± 0.01 (−2.9%) | 2.33 ± 0.03 (−3.2%) | 2.25 ± 0.02 (−6.5%) |

